# Simulated properties of MoXeO3, polymorph S51

The nominal charges in MoXeO3 are Mo +4, Xe +2 and O -2. A structure search gave the polymorphs and their orderings their names. “The learned potential” is the interatomic potential of that search. Our DFT code, like VASP, is a plane-wave DFT code. These logs supplement a report on the compound, whose other calculations supply the inputs that aren't derived here.

S51, an ordered state, as relaxed in r²SCAN+rVV10 with no U, in fractional coordinates:
P-1; a 5.332, b 8.297, c 17.754, α 77.3, β 87.2, γ 74.4
Mo 2i 0.205 0.234 0.085
Mo 2i 0.461 0.433 0.915
Mo 2i 0.872 0.900 0.084
Xe 2i 0.744 0.091 0.312
Xe 2i 0.948 0.508 0.660
Xe 2i 0.365 0.779 0.471
O 2i 0.233 0.175 0.181
O 2i 0.434 0.486 0.819
O 2i 0.572 0.056 0.072
O 2i 0.095 0.610 0.928
O 2i 0.421 0.390 0.054
O 2i 0.246 0.276 0.948
O 2i 0.905 0.837 0.180
O 2i 0.240 0.723 0.070
O 2i 0.087 0.057 0.053
Mo has 5 O at 1.67–2.15 Å, not counting any longer bonds.
By those neighbours, the Mo polyhedra share corners with one another and form sheets; no two Xe share an anion. All the bonds between cations and anions together form isolated groups and sheets.

A calculation below may use another cell or other axes, or relax the structure again.

## Magnetism of MoXeO3, polymorph S51

These runs look for the magnetic ground state. They fix a Hubbard U, try several fillings of the open shells, and go on to compare spin orders where there are any to compare.

Starting structure, polymorph S51, as r²SCAN+rVV10 relaxed it
atoms  volume (Å³ an atom)
30     24.607

Our DFT code, linear response in r²SCAN+U, polymorph S51, in a first state, with U in = Mo 4.0 eV, cell repeated 2×1×1
Crystal: 60 atoms, lattice volume = 1476.397 Å³
Mo (atom 18 and its equivalents): n₀ = 3.8580, χ₀ = -0.4747 eV⁻¹, χ = -0.1704 eV⁻¹, U = 3.763 eV
Mo (atom 19 and its equivalents): n₀ = 3.8594, χ₀ = -0.4738 eV⁻¹, χ = -0.1704 eV⁻¹, U = 3.758 eV
Mo (atom 20 and its equivalents): n₀ = 3.8594, χ₀ = -0.4737 eV⁻¹, χ = -0.1704 eV⁻¹, U = 3.759 eV
Mo (atom 21 and its equivalents): n₀ = 3.8580, χ₀ = -0.4747 eV⁻¹, χ = -0.1704 eV⁻¹, U = 3.762 eV
Mo (atom 22 and its equivalents): n₀ = 3.8601, χ₀ = -0.4743 eV⁻¹, χ = -0.1703 eV⁻¹, U = 3.764 eV
Mo (atom 23 and its equivalents): n₀ = 3.8601, χ₀ = -0.4743 eV⁻¹, χ = -0.1703 eV⁻¹, U = 3.763 eV

U by element, polymorph S51. The U used comes from the state before the last search, as the mean over that element's sites, and the last column is how far it moves when recalculated in that search's lowest state
element  U used (eV)  from             change (eV)
Mo       3.76         linear response  no usable value

Occupation-matrix control in r²SCAN+U, polymorph S51, Mo with 2 electrons: 12 of 12 starts converged, and the lowest 12 end within 1 meV an ion of each other
above lowest (eV an ion)  gap (eV)  moments (μB)
0.0000                    1.69      Mo |m| 0.00 to 0.00

Our DFT code, U-ramping in r²SCAN+U, polymorph S51 (some columns)
ramp step   1: up U = 0.0000 eV  F+E_penalty+E_count = -72524.60432012 eV  (n_scf = 22, accepted)
ramp step   2: up U = 0.2500 eV  F+E_penalty+E_count = -72522.81783026 eV  (n_scf = 10, accepted)
ramp step   3: up U = 0.5000 eV  F+E_penalty+E_count = -72521.03223736 eV  (n_scf = 10, accepted)
ramp step   4: up U = 1.0000 eV  F+E_penalty+E_count = -72517.46380936 eV  (n_scf = 11, accepted)
ramp step   5: up U = 1.5000 eV  F+E_penalty+E_count = -72513.89917529 eV  (n_scf = 11, accepted)
ramp step   6: up U = 2.2500 eV  F+E_penalty+E_count = -72508.55966469 eV  (n_scf = 11, accepted)
ramp step   7: up U = 3.0000 eV  F+E_penalty+E_count = -72503.22956913 eV  (n_scf = 11, accepted)
ramp step   8: up U = 3.7500 eV  F+E_penalty+E_count = -72497.90948913 eV  (n_scf = 11, accepted)
ramp step   9: up U = 3.7600 eV  F+E_penalty+E_count = -72497.83862533 eV  (n_scf = 6, accepted)

The routes to the ground state at that U, polymorph S51. Each is named for its start, which the run is free to leave. The fillings tried have the nominal charge's count of electrons, or one within an electron of it. Where none of them beat the state that the search began with, an element's lowest filling is that state's
route                          E (eV)        gap (eV)  moments (μB)
lowest of all                  -72497.83863  1.692     Mo +0.00,+0.00,+0.00,+0.00,+0.00,+0.00
each element's lowest filling  -72497.83862  1.687     Mo +0.00,+0.00,+0.00,+0.00,+0.00,+0.00
Our code's search              -72497.83863  1.692     Mo +0.00,+0.00,+0.00,+0.00,+0.00,+0.00
U-ramping                      -72497.83863  1.692     Mo -0.00,-0.00,-0.00,+0.00,-0.00,-0.00

### Limits

An order is the lowest only among the collinear ones that were tried, and on the one state of the open shells that they started from. Any temperature is for classical spins with fitted couplings. For an open f shell that isn't half filled, those leave out the shell's large anisotropy, and the temperature is no prediction.

## Charges and bonding of MoXeO3 in polymorph S51

It is one ordered structure, in space group P-1.

Bader's analysis divides space at the surfaces across which the electron density has no gradient, so that each nucleus has a basin. The basins were found in the density of all electrons, rebuilt from the projector-augmented waves, with the weights of Yu and Trinkle in critic2. The smooth valence density was then added up in them, since a grid can't resolve the cusps at the nuclei.

The cell has 30 atoms, and these vectors in Å, which fix the axes x, y and z and all fractional coordinates: a₁ = (5.3322, 0.0306, 0.0061); a₂ = (2.1811, 8.0049, 0.0059); a₃ = (0.8242, 3.7930, 17.3243). The density is that of r²SCAN+rVV10 in VASP at 600 eV, on a 4×2×1 mesh of k-points, and is tabulated on a grid of 80×120×256 points.

```
       N       E                     dE             d eps       ncg     rms          rms(c)
DAV:   1    -0.453936504352E+03   -0.45394E+03   -0.65860E+00  2600   0.158E+01    0.572E+00
DAV:   2    -0.453515721266E+03    0.42078E+00   -0.32358E+00  3016   0.163E+01    0.491E+00
DAV:   3    -0.453186578288E+03    0.32914E+00   -0.51737E-01  2952   0.636E+00    0.108E+00
DAV:   4    -0.453195856257E+03   -0.92780E-02   -0.14217E-01  2656   0.163E+00    0.412E-01
DAV:   5    -0.453196740586E+03   -0.88433E-03   -0.69433E-03  2824   0.521E-01    0.220E-01
DAV:   6    -0.453196815267E+03   -0.74681E-04   -0.11170E-03  2720   0.219E-01    0.840E-02
DAV:   7    -0.453196881446E+03   -0.66178E-04   -0.37675E-04  2736   0.128E-01    0.325E-02
DAV:   8    -0.453196905465E+03   -0.24020E-04   -0.33637E-05  1768   0.510E-02    0.185E-02
DAV:   9    -0.453196918637E+03   -0.13171E-04   -0.18024E-05  1352   0.310E-02    0.798E-03
DAV:  10    -0.453196923770E+03   -0.51336E-05   -0.12384E-05  1200   0.191E-02
   1 F= -.45319692E+03 E0= -.45319692E+03  d E =-.475035E-12
```

This is critic2's table, with the atoms in order of atomic number. Volumes are in bohr³, each of 0.14818 Å³. The last column has the valence electrons in each basin, and the columns cp, ncp and mult, which label the sites, aren't used. Nor are Pop and Lap, the sums of the whole density and its Laplacian, which the cusps spoil.

```
* Integrated atomic properties
# Integrable properties 1 to 4
# Id   cp   ncp   Name  Z   mult     Volume            Pop             Lap          electrons
  1    1    1      O    8   --   1.47335997E+02  8.67264511E+00 -4.46665115E-01  6.71208402E+00
  2    2    2      O    8   --   1.53139244E+02  8.71342752E+00  1.68214634E-01  6.71068681E+00
  3    3    3      O    8   --   9.87832943E+01  8.95148708E+00 -5.35102896E-03  6.96005881E+00
  4    4    4      O    8   --   9.79283574E+01  8.92361576E+00  3.34691602E-01  6.96029910E+00
  5    5    5      O    8   --   8.66811679E+01  9.15370304E+00  7.14625359E-01  7.11735422E+00
  6    6    6      O    8   --   8.58231912E+01  9.08372291E+00  8.11062999E-01  7.11950363E+00
  7    7    2      O    8   --   1.53131444E+02  8.67622777E+00  4.83776800E-02  6.71063493E+00
  8    8    1      O    8   --   1.47424226E+02  8.66366230E+00 -2.94175986E-01  6.71213131E+00
  9    9    4      O    8   --   9.79271631E+01  8.91853150E+00  2.76347080E-01  6.96023095E+00
  10   10   3      O    8   --   9.87360606E+01  8.92527792E+00  5.57739950E-02  6.96003068E+00
  11   11   6      O    8   --   8.58194588E+01  9.06810786E+00  6.53051124E-01  7.11949467E+00
  12   12   5      O    8   --   8.66671533E+01  9.09717475E+00  7.62504870E-01  7.11735828E+00
  13   13   7      O    8   --   1.51614910E+02  8.72428003E+00  1.91021882E-01  6.71184429E+00
  14   14   7      O    8   --   1.51616505E+02  8.80492635E+00  2.24020829E-01  6.71187067E+00
  15   15   8      O    8   --   9.78238541E+01  8.94579864E+00 -8.85514890E-02  6.95777515E+00
  16   16   8      O    8   --   9.78703475E+01  8.99094478E+00 -1.20945306E-01  6.95783333E+00
  17   17   9      O    8   --   8.63642292E+01  9.10704580E+00  5.00176572E-01  7.12065227E+00
  18   18   9      O    8   --   8.63797082E+01  9.10056247E+00  3.92839983E-01  7.12060188E+00
  19   19   10     Mo   42  --   6.46362067E+01  3.76219842E+01 -4.40710005E-01  1.12243167E+01
  20   20   11     Mo   42  --   6.49702881E+01  3.76880817E+01 -8.93335970E-01  1.12261918E+01
  21   21   11     Mo   42  --   6.49607563E+01  3.76678679E+01 -7.94844057E-01  1.12262336E+01
  22   22   10     Mo   42  --   6.46379703E+01  3.76824733E+01 -4.93969358E-01  1.12242328E+01
  23   23   12     Mo   42  --   6.45955208E+01  3.76328094E+01 -7.15052920E-01  1.12251523E+01
  24   24   12     Mo   42  --   6.45906136E+01  3.75606773E+01 -6.25656750E-01  1.12250551E+01
  25   25   13     Xe   54  --   3.97906181E+02  5.21033335E+01  7.28896541E-01  7.97067238E+00
  26   26   14     Xe   54  --   4.45168596E+02  5.28179850E+01 -4.03532755E-01  7.98412509E+00
  27   27   14     Xe   54  --   4.45111735E+02  5.23529236E+01 -1.30301110E-01  7.98415065E+00
  28   28   13     Xe   54  --   3.98047334E+02  5.20321343E+01  9.32193291E-01  7.97071105E+00
  29   29   15     Xe   54  --   4.48031991E+02  5.19655083E+01 -5.88192861E-01  7.99935922E+00
  30   30   15     Xe   54  --   4.47891830E+02  5.24705212E+01 -7.52513728E-01  7.99935416E+00
------------------------------------------------------------------------------------------------
  Sum                            4.98161533E+03  7.00117441E+02 -4.60331773E-12  2.40000000E+02
```

critic2 took 8.7 s, reading the grids included, with 16 threads (AMD EPYC).

The basins hold 240.000 of the cell's 240 valence electrons, and fill 738.20 of its 738.20 Å³. An atom's charge is the valence count that the calculation gives it, less the electrons N in its basin. Its radius is that of a sphere of the basin's volume.

| Site | Atoms | Fractional position | Valence | N | Charge (e) | Volume (Å³) | Radius (Å) |
| --- | --- | --- | --- | --- | --- | --- | --- |
| Mo1 | 2 | 0.207 0.729 0.085 | 14 | 11.224 | +2.776 | 9.58 | 1.32 |
| Mo2 | 2 | 0.463 0.929 0.915 | 14 | 11.226 | +2.774 | 9.63 | 1.32 |
| Mo3 | 2 | 0.874 0.395 0.084 | 14 | 11.225 | +2.775 | 9.57 | 1.32 |
| Xe1 | 2 | 0.746 0.587 0.312 | 8 | 7.971 | +0.029 | 58.97 | 2.41 |
| Xe2 | 2 | 0.950 0.004 0.660 | 8 | 7.984 | +0.016 | 65.96 | 2.51 |
| Xe3 | 2 | 0.367 0.274 0.471 | 8 | 7.999 | +0.001 | 66.38 | 2.51 |
| O1 | 2 | 0.235 0.670 0.181 | 6 | 6.712 | -0.712 | 21.84 | 1.73 |
| O2 | 2 | 0.436 0.982 0.819 | 6 | 6.711 | -0.711 | 22.69 | 1.76 |
| O3 | 2 | 0.574 0.551 0.072 | 6 | 6.960 | -0.960 | 14.63 | 1.52 |
| O4 | 2 | 0.097 0.106 0.928 | 6 | 6.960 | -0.960 | 14.51 | 1.51 |
| O5 | 2 | 0.423 0.886 0.054 | 6 | 7.117 | -1.117 | 12.84 | 1.45 |
| O6 | 2 | 0.248 0.772 0.948 | 6 | 7.120 | -1.120 | 12.72 | 1.45 |
| O7 | 2 | 0.907 0.333 0.180 | 6 | 6.712 | -0.712 | 22.47 | 1.75 |
| O8 | 2 | 0.242 0.219 0.070 | 6 | 6.958 | -0.958 | 14.50 | 1.51 |
| O9 | 2 | 0.089 0.553 0.053 | 6 | 7.121 | -1.121 | 12.80 | 1.45 |

For an error bar the charges were found again in r²SCAN with lighter settings: 500 eV, a 2×2×1 mesh, a grid of 64×100×216 points and no rVV10.

```
* Integrated atomic properties
# Integrable properties 1 to 4
# Id   cp   ncp   Name  Z   mult     Volume            Pop             Lap          electrons
  1    1    1      O    8   --   1.47108659E+02  9.01719899E+00 -1.88103827E-01  6.70870610E+00
  2    2    2      O    8   --   1.52847669E+02  8.91725001E+00 -4.15374048E-01  6.70733172E+00
  3    3    3      O    8   --   9.85848839E+01  8.93457211E+00 -3.06221866E-01  6.95511108E+00
  4    4    4      O    8   --   9.74608974E+01  8.88668699E+00  1.31056035E-02  6.95531316E+00
  5    5    5      O    8   --   8.65586586E+01  9.09104174E+00 -4.27491693E-01  7.11570908E+00
  6    6    6      O    8   --   8.56834653E+01  9.17925142E+00 -5.55907489E-01  7.11790934E+00
  7    7    2      O    8   --   1.52868639E+02  8.76569555E+00 -1.09699862E-01  6.70738404E+00
  8    8    1      O    8   --   1.47217269E+02  8.83389860E+00 -3.44939445E-01  6.70867441E+00
  9    9    4      O    8   --   9.74489143E+01  8.89320006E+00 -3.16636946E-01  6.95523520E+00
  10   10   3      O    8   --   9.85504313E+01  8.87825216E+00 -3.02952943E-02  6.95511638E+00
  11   11   6      O    8   --   8.56656379E+01  9.07780722E+00 -4.71925953E-01  7.11794130E+00
  12   12   5      O    8   --   8.65485724E+01  9.07630260E+00 -1.75659287E+00  7.11568835E+00
  13   13   7      O    8   --   1.51852699E+02  8.78829680E+00 -5.60245596E-01  6.70838294E+00
  14   14   7      O    8   --   1.51852297E+02  8.83236710E+00 -8.39667700E-01  6.70835098E+00
  15   15   8      O    8   --   9.74865973E+01  8.94893265E+00  1.35464305E-01  6.95280984E+00
  16   16   8      O    8   --   9.76459005E+01  9.06547084E+00 -4.17378142E-02  6.95284502E+00
  17   17   9      O    8   --   8.63504541E+01  9.05241144E+00 -8.22482429E-01  7.11920258E+00
  18   18   9      O    8   --   8.62963589E+01  9.03742479E+00 -7.61708148E-02  7.11915814E+00
  19   19   10     Mo   42  --   6.49214296E+01  3.76594438E+01  6.41618318E-01  1.12335274E+01
  20   20   11     Mo   42  --   6.52501305E+01  3.74683788E+01  1.30308410E+00  1.12357360E+01
  21   21   11     Mo   42  --   6.52499455E+01  3.73217370E+01  9.63171218E-01  1.12356065E+01
  22   22   10     Mo   42  --   6.49202837E+01  3.80935644E+01  1.60450320E+00  1.12335655E+01
  23   23   12     Mo   42  --   6.48821354E+01  3.77668747E+01  1.65696039E+00  1.12349343E+01
  24   24   12     Mo   42  --   6.48992072E+01  3.75908238E+01  1.62613677E+00  1.12348544E+01
  25   25   13     Xe   54  --   3.97960086E+02  5.10579312E+01  5.91235260E-01  7.97085123E+00
  26   26   14     Xe   54  --   4.45899041E+02  5.12762814E+01 -3.44860831E-01  7.98501799E+00
  27   27   14     Xe   54  --   4.45896660E+02  5.04087744E+01 -1.67871273E-01  7.98499771E+00
  28   28   13     Xe   54  --   3.98087094E+02  4.99892775E+01  7.38144972E-01  7.97093771E+00
  29   29   15     Xe   54  --   4.47882410E+02  5.01997525E+01 -5.28370810E-01  7.99954165E+00
  30   30   15     Xe   54  --   4.47738906E+02  5.11386771E+01 -9.68827576E-01  7.99955664E+00
------------------------------------------------------------------------------------------------
  Sum                            4.98161533E+03  6.91247578E+02  1.09701137E-12  2.39999997E+02
```

critic2 took 3.8 s, reading the grids included, with 16 threads (Intel(R) Xeon(R) Processor).

Then they were found with those settings in the hybrid HSE06.

```
       N       E                     dE             d eps       ncg     rms          rms(c)
DAV:   1    -0.251557700023E+03   -0.25156E+03   -0.57131E+00  1548   0.122E+01    0.539E+00
DAV:   2    -0.251564069390E+03   -0.63694E-02   -0.23377E-01  1784   0.359E+00    0.394E+00
DAV:   3    -0.251539116972E+03    0.24952E-01   -0.44700E-02  1748   0.115E+00    0.297E+00
DAV:   4    -0.251532920921E+03    0.61961E-02   -0.13314E-02  1724   0.614E-01    0.221E+00
DAV:   5    -0.251529040551E+03    0.38804E-02   -0.60805E-03  1384   0.419E-01    0.163E+00
DAV:   6    -0.251527847762E+03    0.11928E-02   -0.23528E-03   908   0.253E-01    0.120E+00
DAV:   7    -0.251527299460E+03    0.54830E-03   -0.93741E-04   748   0.159E-01    0.890E-01
DAV:   8    -0.251527074427E+03    0.22503E-03   -0.57100E-04   660   0.106E-01    0.661E-01
DAV:   9    -0.251526984981E+03    0.89446E-04   -0.26391E-04   648   0.995E-02    0.489E-01
DAV:  10    -0.251526932583E+03    0.52398E-04   -0.17298E-04   648   0.772E-02    0.362E-01
DAV:  11    -0.251526913941E+03    0.18641E-04   -0.11488E-04   648   0.619E-02    0.267E-01
DAV:  12    -0.251526903364E+03    0.10577E-04   -0.73091E-05   636   0.505E-02    0.197E-01
DAV:  13    -0.251526898109E+03    0.52553E-05   -0.46393E-05   612   0.373E-02    0.145E-01
DAV:  14    -0.251526893728E+03    0.43812E-05   -0.30172E-05   600   0.311E-02
   1 F= -.25152689E+03 E0= -.25152689E+03  d E =-.784459E-23
```

```
* Integrated atomic properties
# Integrable properties 1 to 4
# Id   cp   ncp   Name  Z   mult     Volume            Pop             Lap          electrons
  1    1    1      O    8   --   1.47750308E+02  9.02925913E+00 -1.92871474E-01  6.72119022E+00
  2    2    2      O    8   --   1.53546123E+02  8.92935288E+00 -4.21900807E-01  6.71988264E+00
  3    3    3      O    8   --   9.86808624E+01  8.95393847E+00 -2.96743909E-01  6.97468833E+00
  4    4    4      O    8   --   9.75874263E+01  8.90614349E+00  2.45230309E-02  6.97497322E+00
  5    5    5      O    8   --   8.66397671E+01  9.11788009E+00 -5.31041152E-01  7.14259433E+00
  6    6    6      O    8   --   8.57241003E+01  9.20594728E+00 -5.57421703E-01  7.14468589E+00
  7    7    2      O    8   --   1.53570713E+02  8.77778577E+00 -1.10679229E-01  6.71993879E+00
  8    8    1      O    8   --   1.47859755E+02  8.84581263E+00 -3.65166420E-01  6.72112747E+00
  9    9    4      O    8   --   9.75767127E+01  8.91271685E+00 -2.76440775E-01  6.97491580E+00
  10   10   3      O    8   --   9.86556028E+01  8.89768216E+00 -3.50898319E-02  6.97470825E+00
  11   11   6      O    8   --   8.57093140E+01  9.10457649E+00 -5.11887214E-01  7.14471767E+00
  12   12   5      O    8   --   8.66278130E+01  9.10316199E+00 -1.78495004E+00  7.14257553E+00
  13   13   7      O    8   --   1.52459754E+02  8.80031354E+00 -5.89304571E-01  6.72088556E+00
  14   14   7      O    8   --   1.52453958E+02  8.84449210E+00 -8.53652661E-01  6.72085263E+00
  15   15   8      O    8   --   9.75605391E+01  8.96818416E+00  1.32119452E-01  6.97227842E+00
  16   16   8      O    8   --   9.77188613E+01  9.08466293E+00 -4.30447382E-02  6.97230231E+00
  17   17   9      O    8   --   8.63797191E+01  9.07924184E+00 -8.47444450E-01  7.14604341E+00
  18   18   9      O    8   --   8.63247068E+01  9.06426259E+00 -2.07825035E-01  7.14598107E+00
  19   19   10     Mo   42  --   6.44753959E+01  3.76000607E+01  8.00793501E-01  1.11745130E+01
  20   20   11     Mo   42  --   6.47871211E+01  3.74092803E+01  1.31790231E+00  1.11768707E+01
  21   21   11     Mo   42  --   6.47864847E+01  3.72626012E+01  1.06626203E+00  1.11767232E+01
  22   22   10     Mo   42  --   6.44760178E+01  3.80343815E+01  1.69614303E+00  1.11746116E+01
  23   23   12     Mo   42  --   6.44277443E+01  3.77079798E+01  1.62622321E+00  1.11760647E+01
  24   24   12     Mo   42  --   6.44419423E+01  3.75317270E+01  1.69805904E+00  1.11759661E+01
  25   25   13     Xe   54  --   3.97315217E+02  5.10596667E+01  6.08746645E-01  7.97193062E+00
  26   26   14     Xe   54  --   4.45567427E+02  5.12772958E+01 -3.68031228E-01  7.98521015E+00
  27   27   14     Xe   54  --   4.45564556E+02  5.04098155E+01 -2.39472349E-01  7.98527089E+00
  28   28   13     Xe   54  --   3.97440703E+02  4.99910690E+01  7.53397708E-01  7.97195941E+00
  29   29   15     Xe   54  --   4.47824778E+02  5.02001189E+01 -5.26917812E-01  7.99826966E+00
  30   30   15     Xe   54  --   4.47681910E+02  5.11389942E+01 -9.64284563E-01  7.99826509E+00
------------------------------------------------------------------------------------------------
  Sum                            4.98161533E+03  6.91248405E+02 -8.89954777E-13  2.39999997E+02
```

The error bar is the root of the sum of the squares of the two changes in each element's mean. It covers the settings and the choice between these two functionals, and not the choice of how to divide space.

| Element | First run (e) | Lighter settings (e) | HSE06 (e) | ± |
| --- | --- | --- | --- | --- |
| Mo | +2.775 | +2.765 | +2.824 | 0.060 |
| Xe | +0.015 | +0.015 | +0.015 | 0.000 |
| O | -0.930 | -0.927 | -0.946 | 0.020 |

Hirshfeld's rule divides space otherwise. It shares the density at each point among the atoms in proportion to their free, neutral densities, and usually gives smaller charges. Here it was applied to the smooth valence density of the first run.

```
* Integrated atomic properties
# Integrable properties 1 to 4
# Id   cp   ncp   Name  Z   mult     Volume            Pop             Lap          electrons
  1    1    1      O    8   --   1.05136925E+02  8.20181064E+00 -1.26459205E+00  6.23764705E+00
  2    2    2      O    8   --   1.09232373E+02  8.24319883E+00 -1.26104081E+00  6.23690515E+00
  3    3    3      O    8   --   6.51355824E+01  8.29771796E+00 -1.89848742E+00  6.30420459E+00
  4    4    4      O    8   --   6.48596289E+01  8.26945941E+00 -1.89772065E+00  6.30406541E+00
  5    5    5      O    8   --   5.64335809E+01  8.38584194E+00 -2.20691379E+00  6.34836235E+00
  6    6    6      O    8   --   5.60480837E+01  8.31374692E+00 -2.20675647E+00  6.34841167E+00
  7    7    2      O    8   --   1.09222974E+02  8.20606490E+00 -1.25666827E+00  6.23692217E+00
  8    8    1      O    8   --   1.05186530E+02  8.19280062E+00 -1.26401658E+00  6.23767094E+00
  9    9    4      O    8   --   6.48613835E+01  8.26442956E+00 -1.89605943E+00  6.30405114E+00
  10   10   3      O    8   --   6.51295016E+01  8.27151299E+00 -1.89441778E+00  6.30418368E+00
  11   11   6      O    8   --   5.60477598E+01  8.29814411E+00 -2.20468861E+00  6.34841409E+00
  12   12   5      O    8   --   5.64289342E+01  8.32931072E+00 -2.20181072E+00  6.34836310E+00
  13   13   7      O    8   --   1.06499245E+02  8.25247853E+00 -1.27864034E+00  6.23643154E+00
  14   14   7      O    8   --   1.06493203E+02  8.33308190E+00 -1.28388804E+00  6.23641346E+00
  15   15   8      O    8   --   6.46945304E+01  8.29338824E+00 -1.89737456E+00  6.30326241E+00
  16   16   8      O    8   --   6.47046340E+01  8.33852025E+00 -1.90189601E+00  6.30330579E+00
  17   17   9      O    8   --   5.62302594E+01  8.33646737E+00 -2.21043006E+00  6.34897261E+00
  18   18   9      O    8   --   5.62371163E+01  8.33002183E+00 -2.20841535E+00  6.34895919E+00
  19   19   10     Mo   42  --   1.75288929E+02  3.95270793E+01  5.35953570E+00  1.31358806E+01
  20   20   11     Mo   42  --   1.79107645E+02  3.95886539E+01  5.36070601E+00  1.31333468E+01
  21   21   11     Mo   42  --   1.79095595E+02  3.95683900E+01  5.35148509E+00  1.31333345E+01
  22   22   10     Mo   42  --   1.75320941E+02  3.95876372E+01  5.35687081E+00  1.31358616E+01
  23   23   12     Mo   42  --   1.80133717E+02  3.95361576E+01  5.36148969E+00  1.31350120E+01
  24   24   12     Mo   42  --   1.80146224E+02  3.94640825E+01  5.36224648E+00  1.31349709E+01
  25   25   13     Xe   54  --   3.91281625E+02  5.20881688E+01  3.32739024E-02  7.95607722E+00
  26   26   14     Xe   54  --   4.34663615E+02  5.28067119E+01  1.00599116E-02  7.97309352E+00
  27   27   14     Xe   54  --   4.34619228E+02  5.23416457E+01  1.00498754E-02  7.97311312E+00
  28   28   13     Xe   54  --   3.91423921E+02  5.20169944E+01  3.29891100E-02  7.95614089E+00
  29   29   15     Xe   54  --   4.46042818E+02  5.19644543E+01 -2.47157572E-03  7.99831267E+00
  30   30   15     Xe   54  --   4.45908832E+02  5.24694690E+01 -2.41804975E-03  7.99830976E+00
------------------------------------------------------------------------------------------------
  Sum                            4.98161533E+03  7.00117441E+02  1.44593411E-10  2.40000000E+02
```

critic2 took 15.5 s, reading the grids included, with 16 threads (AMD EPYC).

| Element | Valence | Mean N | Hirshfeld charge (e) | Bader charge (e) |
| --- | --- | --- | --- | --- |
| Mo | 14 | 13.135 | +0.865 | +2.775 |
| Xe | 8 | 7.976 | +0.024 | +0.015 |
| O | 6 | 6.296 | -0.296 | -0.930 |

The nominal charges are oxidation states that were assumed with the composition, and not calculated, so they need not be this structure's. Against them the mean Bader charges are Mo +2.77 for +4 (69%), Xe +0.02 for +2 (1%) and O -0.93 for -2 (47%).

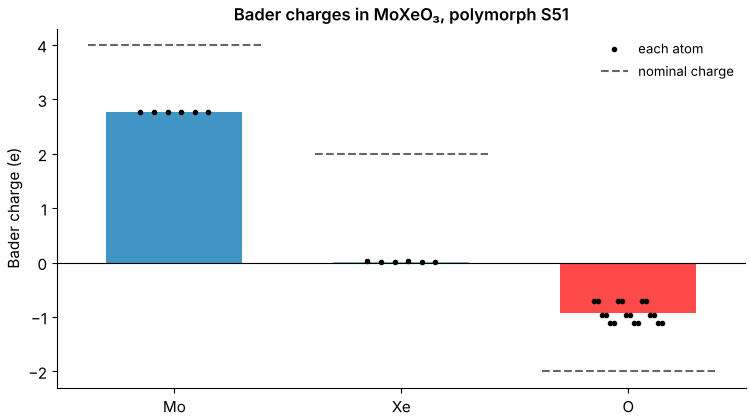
The Bader charge of each atom (dots) and each element's mean (bars), with the assumed nominal charges (dashed).

Neighbours are pairs with no third atom in the sphere that they span, and within 1.2 times either atom's nearest distance, with each distance scaled by the two covalent radii. A contact with under a fifth of the density of the densest one between the same elements is left out, as is one whose line dips twice. Along each pair's straight line the density of all electrons was interpolated, and its least value found. That lies close to the bond critical point of an unbent bond. It is low where closed shells touch, and higher where electrons are shared. Its place divides the distance into two radii.

| Pair | Distance (Å) | In the cell | Least density (e/Å³) | First radius (Å) | Second radius (Å) |
| --- | --- | --- | --- | --- | --- |
| Mo1–O1 | 1.667 | 1 | 2.005 | 0.88 | 0.78 |
| Mo3–O7 | 1.667 | 2 | 2.004 | 0.88 | 0.78 |
| Mo2–O2 | 1.668 | 2 | 2.003 | 0.88 | 0.78 |
| Mo1–O1 | 1.668 | 1 | 2.005 | 0.88 | 0.78 |
| Mo2–O8 | 1.753 | 2 | 1.532 | 0.93 | 0.82 |
| Mo3–O3 | 1.754 | 2 | 1.525 | 0.93 | 0.82 |
| Mo1–O4 | 1.755 | 2 | 1.522 | 0.93 | 0.82 |
| Mo2–O5 | 1.931 | 2 | 0.978 | 1.02 | 0.91 |
| Mo1–O5 | 1.933 | 2 | 0.975 | 1.02 | 0.91 |
| Mo3–O6 | 1.933 | 2 | 0.975 | 1.02 | 0.91 |
| Mo2–O6 | 1.935 | 2 | 0.972 | 1.03 | 0.91 |
| Mo3–O9 | 1.935 | 2 | 0.971 | 1.03 | 0.91 |
| Mo1–O9 | 1.936 | 2 | 0.968 | 1.03 | 0.91 |
| Xe1–O7 | 3.416 | 1 | 0.050 | 1.95 | 1.47 |
| Xe1–O7 | 3.417 | 1 | 0.050 | 1.95 | 1.47 |
| Xe1–O1 | 3.491 | 1 | 0.043 | 1.99 | 1.50 |
| Xe1–O1 | 3.494 | 1 | 0.042 | 1.99 | 1.50 |
| Xe1–O1 | 3.513 | 2 | 0.041 | 2.00 | 1.51 |
| Xe2–O7 | 3.514 | 1 | 0.040 | 2.00 | 1.51 |
| Xe2–O7 | 3.515 | 1 | 0.040 | 2.00 | 1.51 |
| Xe1–O2 | 3.664 | 1 | 0.030 | 2.09 | 1.58 |
| Xe1–O2 | 3.666 | 1 | 0.030 | 2.09 | 1.58 |
| Xe1–Xe3 | 4.202 | 1 | 0.032 | 2.10 | 2.10 |
| Xe1–Xe3 | 4.204 | 1 | 0.031 | 2.10 | 2.10 |
| Xe1–Xe2 | 4.210 | 1 | 0.031 | 2.10 | 2.10 |
| Xe1–Xe2 | 4.211 | 1 | 0.031 | 2.11 | 2.11 |
| Xe1–Xe3 | 4.219 | 1 | 0.030 | 2.11 | 2.11 |
| Xe1–Xe3 | 4.220 | 1 | 0.030 | 2.11 | 2.11 |
| Xe1–Xe3 | 4.332 | 1 | 0.025 | 2.17 | 2.17 |
| Xe2–Xe3 | 4.332 | 2 | 0.025 | 2.17 | 2.17 |
| Xe1–Xe3 | 4.333 | 1 | 0.025 | 2.17 | 2.17 |
| Xe1–Xe2 | 4.345 | 1 | 0.024 | 2.17 | 2.17 |
| Xe1–Xe2 | 4.346 | 1 | 0.024 | 2.17 | 2.17 |
| Xe3–Xe3 | 4.359 | 1 | 0.024 | 2.18 | 2.18 |
| Xe2–Xe3 | 4.463 | 1 | 0.020 | 2.23 | 2.23 |
| Xe2–Xe3 | 4.464 | 2 | 0.020 | 2.23 | 2.23 |
| Xe2–Xe3 | 4.468 | 1 | 0.020 | 2.23 | 2.23 |

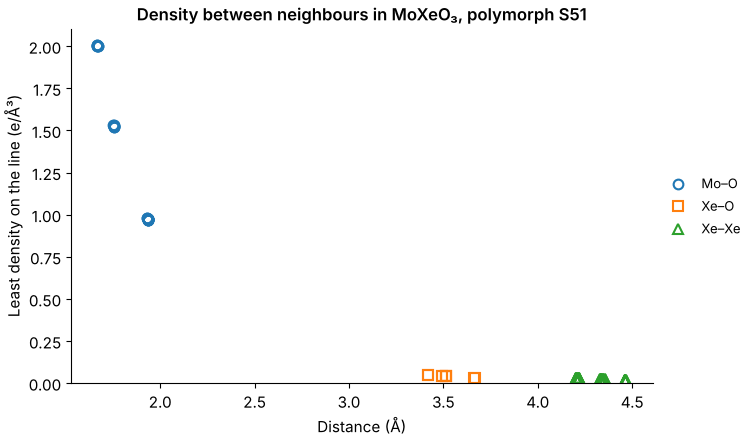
The least electron density on the straight line between each pair of neighbours, against their distance.

This is the density in e/Å³ along the densest contact of each pair of elements, against the share of the way from the first atom to the second.

| Share | Mo–O, 1.67 Å | Xe–O, 3.42 Å | Xe–Xe, 4.20 Å |
| --- | --- | --- | --- |
| 0.15 | 87.3 | 10.3 | 3.8 |
| 0.20 | 22.7 | 2.65 | 1.28 |
| 0.25 | 9.7 | 1.22 | 0.657 |
| 0.30 | 6.58 | 0.712 | 0.33 |
| 0.35 | 4.75 | 0.411 | 0.159 |
| 0.40 | 3.38 | 0.23 | 0.0768 |
| 0.45 | 2.5 | 0.127 | 0.0412 |
| 0.50 | 2.08 | 0.0735 | 0.0315 |
| 0.55 | 2.02 | 0.0517 | 0.0413 |
| 0.60 | 2.25 | 0.0553 | 0.077 |
| 0.65 | 2.76 | 0.0941 | 0.16 |
| 0.70 | 3.57 | 0.203 | 0.33 |
| 0.75 | 4.69 | 0.474 | 0.658 |
| 0.80 | 6.08 | 1.16 | 1.28 |
| 0.85 | 8.12 | 2.74 | 3.8 |

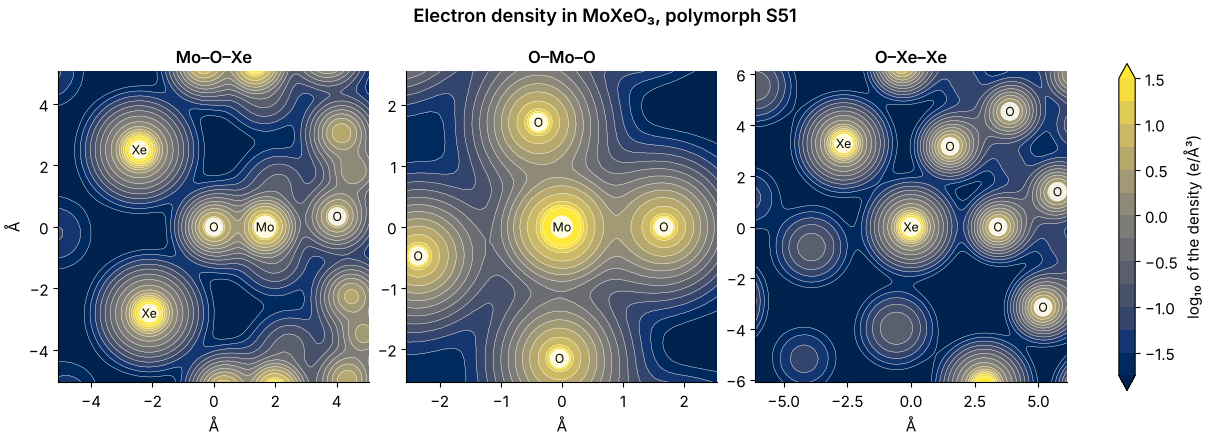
The density of all electrons in planes through Mo–O–Xe, O–Mo–O and O–Xe–Xe, with contours a quarter of a decade apart. Atoms within 0.35 Å of a plane are labelled.

The electron localisation function, ELF, is near 1 where electrons pair, 0.5 in a uniform gas, and near 0 between closed shells. It was found from the smooth valence orbitals on a grid of 32×50×108 points, so it is only qualitative near a nucleus, and means nothing inside the cores. These are its values along the same lines.

| Share | Mo–O | Xe–O | Xe–Xe |
| --- | --- | --- | --- |
| 0.25 | 0.74 | 0.89 | 0.89 |
| 0.30 | 0.74 | 0.90 | 0.85 |
| 0.35 | 0.70 | 0.86 | 0.74 |
| 0.40 | 0.59 | 0.79 | 0.41 |
| 0.45 | 0.46 | 0.56 | 0.06 |
| 0.50 | 0.41 | 0.17 | 0.02 |
| 0.55 | 0.47 | 0.03 | 0.06 |
| 0.60 | 0.60 | 0.03 | 0.41 |
| 0.65 | 0.73 | 0.16 | 0.74 |
| 0.70 | 0.78 | 0.54 | 0.85 |
| 0.75 | 0.74 | 0.77 | 0.90 |

| Pair | Mean ELF where the density is least |
| --- | --- |
| Mo–O | 0.35 |
| Xe–O | 0.02 |
| Xe–Xe | 0.02 |

Its maxima above 0.6 that lie over 0.45 Å from every nucleus mark bonding pairs, lone pairs, or the closed outer shell of an anion or a cation. One this close to a heavy atom can lie inside its core. In a void with almost no density the function is unreliable. Those over 0.5 Å beyond the nearest atom's covalent radius aren't listed. This is the highest beside each site.

| Nearest site | ELF | Fractional position | Distance (Å) | Next nearest | Its distance (Å) |
| --- | --- | --- | --- | --- | --- |
| Xe1 | 0.90 | 0.656 0.500 0.315 | 0.96 | O7 | 3.10 |
| Xe2 | 0.90 | 0.125 0.080 0.343 | 0.95 | O7 | 3.23 |
| Xe3 | 0.90 | 0.375 0.280 0.417 | 0.95 | Xe1 | 3.76 |
| O7 | 0.90 | 0.094 0.680 0.787 | 0.58 | Mo3 | 2.24 |
| O1 | 0.90 | 0.750 0.340 0.787 | 0.56 | Mo1 | 2.23 |
| O2 | 0.89 | 0.438 0.000 0.787 | 0.55 | Mo2 | 2.22 |
| O6 | 0.86 | 0.781 0.220 0.019 | 0.61 | Mo1 | 1.80 |
| O3 | 0.86 | 0.469 0.600 0.074 | 0.60 | Mo1 | 1.55 |
| O4 | 0.86 | 0.812 0.940 0.065 | 0.58 | Mo2 | 1.61 |
| O5 | 0.86 | 0.562 0.100 0.981 | 0.63 | Mo2 | 1.80 |
| O9 | 0.86 | 0.094 0.560 0.019 | 0.61 | Mo3 | 1.79 |
| O8 | 0.86 | 0.219 0.240 0.037 | 0.58 | Mo2 | 2.02 |
| Mo1 | 0.86 | 0.812 0.240 0.944 | 0.52 | O4 | 1.68 |
| Mo2 | 0.86 | 0.531 0.080 0.056 | 0.51 | O8 | 1.71 |
| Mo3 | 0.86 | 0.844 0.420 0.056 | 0.52 | O3 | 1.61 |

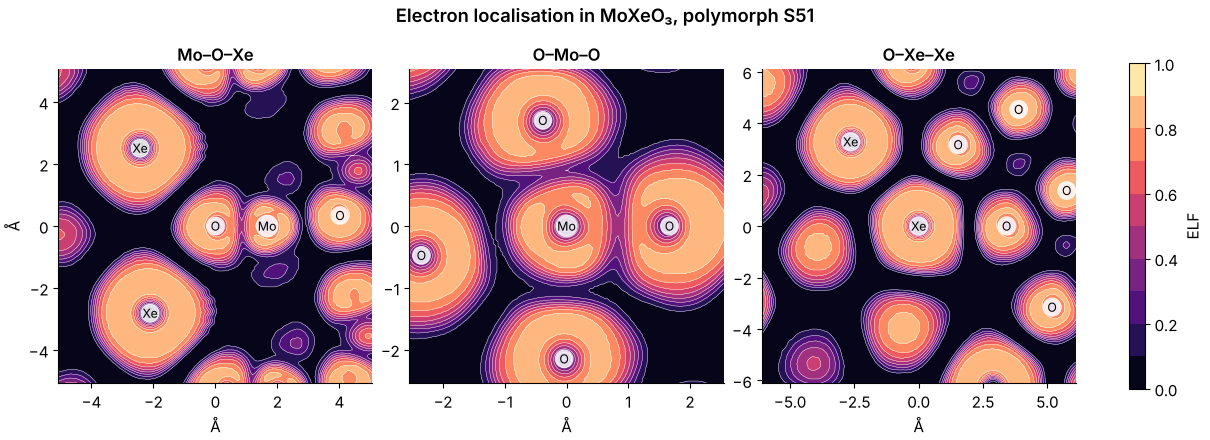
The electron localisation function of the valence electrons in planes through Mo–O–Xe, O–Mo–O and O–Xe–Xe. Atoms within 0.35 Å of a plane are labelled, and values inside their cores mean nothing. Any specks or ragged edges where the density is low are numerical noise.

VASP averages an electron's electrostatic energy in the smooth density over a small sphere round each nucleus. Between atoms of one element, a lower energy tends to bind the core electrons more tightly. It isn't a core level, which also feels exchange and correlation, and the true shape of the atom's own shells inside its sphere. So calculated core levels can split by more or less. These are VASP's values in eV, with the atoms in order of atomic number.

```
 average (electrostatic) potential at core
       1-125.3319       2-125.3331       3-125.0743       4-125.0831       5-125.1434
       6-125.1517       7-125.3332       8-125.3314       9-125.0831      10-125.0747
      11-125.1518      12-125.1434      13-125.3221      14-125.3226      15-125.0731
      16-125.0721      17-125.1462      18-125.1464      19-116.0428      20-116.0377
      21-116.0375      22-116.0432      23-116.0304      24-116.0303      25 -60.0852
      26 -60.0684      27 -60.0684      28 -60.0851      29 -60.0767      30 -60.0767
```

| Site | Energy at the core (eV) | Below the element's mean (eV) | Madelung potential of the Bader charges (V) | Of the nominal charges (V) |
| --- | --- | --- | --- | --- |
| Mo1 | -116.043 | +0.01 | -25.49 | -85.65 |
| Mo2 | -116.038 | 0.00 | -25.45 | -85.86 |
| Mo3 | -116.030 | -0.01 | -25.48 | -86.10 |
| Xe1 | -60.085 | +0.01 | -2.30 | +3.13 |
| Xe2 | -60.068 | -0.01 | -2.32 | +10.02 |
| Xe3 | -60.077 | 0.00 | – | +30.38 |
| O1 | -125.332 | +0.15 | +11.53 | +2.19 |
| O2 | -125.333 | +0.15 | +11.50 | +1.64 |
| O3 | -125.075 | -0.11 | +16.18 | -18.95 |
| O4 | -125.083 | -0.10 | +16.20 | -18.78 |
| O5 | -125.143 | -0.04 | +18.83 | -19.06 |
| O6 | -125.152 | -0.03 | +18.89 | -19.46 |
| O7 | -125.322 | +0.14 | +11.50 | +1.14 |
| O8 | -125.073 | -0.11 | +16.17 | -19.43 |
| O9 | -125.146 | -0.04 | +18.88 | -19.30 |

The Madelung potentials are Ewald sums over point charges at the other nuclei. A higher one binds electrons more tightly, but it leaves out the atom's own charge and the shapes of its neighbours, so it need not follow small shifts. Their energy, E = ½ Σ qV, is -11.55 eV per atom with the Bader charges and -24.11 with the nominal ones.

## Thermal conductivity of the lattice of polymorph S51

The phonons here are calculated in the learned interatomic potential that was used for the structure search.

Phonons carry heat in two ways. Each mode travels as a particle until it is scattered, which gives κ = Σ c·v·v·τ/V from its heat capacity c, group velocity v and lifetime τ. Where branches lie closer together than their widths, heat also passes between them like a wave. That second part, the coherence, comes from the terms of the Green–Kubo formula that join two different branches at one wave vector, each weighted by a Lorentzian of their difference in frequency with the sum of their widths. It is negligible in simple crystals, but its share grows with temperature, and it can dominate in large or soft cells. Both need the modes' widths, and so the cubic part of the energy.

### Polymorph S51

The structure (30 atoms in the primitive cell) is at rest in the potential, and its harmonic constants come from a supercell of 1680 atoms.

#### How anharmonic it is

Six supercells were drawn at each temperature from the harmonic phonons' own distribution of displacements, with zero-point motion and without modes under 0.3 THz. The measure is the rms of the force that the harmonic constants miss, over the rms of the whole force. The test's supercell is smaller than the phonons', and has harmonic constants of its own. Perturbation theory is taken here to be rough where that passes 0.4.

| T (K) | All atoms | O | Mo | Xe |
| --- | --- | --- | --- | --- |
| 100 | 0.177 | 0.168 | 0.187 | 0.482 |
| 300 | 0.307 | 0.295 | 0.292 | 0.799 |
| 600 | 0.446 | 0.419 | 0.392 | 0.888 |

#### Third-order force constants

Each atom of the primitive cell was moved by ±0.03 Å along each axis, together with each atom within 5.87 Å of it, in a supercell of 150 atoms. That took 48,888 supercells. From the force F on a third atom, Φ = −[F(+,+) − F(+,−) − F(−,+) + F(−,−)]/(4h²), where h is the step. The constants were kept for the 35,898 ordered sets of three atoms, the first in the primitive cell, that all lie within that range of one another. They should not depend on the order of the three, and averaging over the orders changed them by 0.23%. They should also sum to zero over any one atom, since moving the whole crystal costs nothing. The cut-off breaks that rule slightly, and restoring it changed them by 0.78%.

#### Widths

A mode decays into two others, or merges with one, at a rate given by the golden rule, and its width is that rate over 2π. The sum runs over a mesh of 180 wave vectors, of which 92 are distinct, with tetrahedra for the conservation of energy. Natural isotopes add a width that doesn't depend on temperature. Widths here are full widths in THz, and a lifetime is τ = 1/(2π × width). These are the optical modes at Γ. The rule fails for a mode that is wider than its frequency, and overstates the isotopes' width in a flat branch. No separate long-range electric term is added to the phonons, so the splitting of longitudinal from transverse optical modes is missing at Γ and rough near it.

| Mode | THz | Width at 100 K | 300 K | 600 K | From isotopes | Lifetime at 300 K (ps) |
| --- | --- | --- | --- | --- | --- | --- |
| 4 | 0.44 | 0.1129 | 0.3401 | overdamped | 0.0001 | 0.468 |
| 5 | 0.47 | 0.0389 | 0.1176 | 0.2355 | 0.0001 | 1.35 |
| 6 | 0.51 | 0.0566 | 0.1712 | 0.3428 | 0.0001 | 0.929 |
| 7 | 0.54 | 0.0683 | 0.2067 | 0.4138 | 0.0002 | 0.769 |
| 8 | 0.65 | 0.1514 | 0.4545 | overdamped | 0.0002 | 0.350 |
| 9 | 0.66 | 0.1065 | 0.3209 | 0.6420 | 0.0002 | 0.496 |
| 10 | 0.73 | 0.1639 | 0.4926 | overdamped | 0.0003 | 0.323 |
| 11 | 0.76 | 0.0908 | 0.2737 | 0.5476 | 0.0002 | 0.581 |
| 12 | 0.79 | 0.0826 | 0.2492 | 0.4986 | 0.0005 | 0.637 |
| 13 | 0.88 | 0.1294 | 0.3887 | 0.7776 | 0.0007 | 0.409 |
| 14 | 0.94 | 0.0714 | 0.2145 | 0.4292 | 0.0005 | 0.740 |
| 15 | 0.99 | 0.0874 | 0.2630 | 0.5263 | 0.0010 | 0.603 |
| 16 | 1.05 | 0.1413 | 0.4230 | 0.8458 | 0.0007 | 0.376 |
| 17 | 1.06 | 0.1036 | 0.3110 | 0.6219 | 0.0007 | 0.511 |
| 18 | 1.26 | 0.0643 | 0.1925 | 0.3851 | 0.0020 | 0.818 |
| 19 | 1.28 | 0.1581 | 0.4721 | 0.9438 | 0.0019 | 0.336 |
| 20 | 1.36 | 0.1007 | 0.3009 | 0.6015 | 0.0012 | 0.527 |
| 21 | 1.39 | 0.1822 | 0.5444 | 1.0885 | 0.0005 | 0.292 |
| 22 | 2.48 | 0.0121 | 0.0404 | 0.0824 | 0.0003 | 3.91 |
| 23 | 2.53 | 0.0213 | 0.0754 | 0.1557 | 0.0002 | 2.10 |
| 24 | 2.67 | 0.0277 | 0.0926 | 0.1889 | 0.0003 | 1.71 |
| 25 | 3.16 | 0.0251 | 0.0925 | 0.1908 | 0.0011 | 1.70 |
| 26 | 3.19 | 0.0260 | 0.0908 | 0.1859 | 0.0008 | 1.74 |
| 27 | 3.47 | 0.0161 | 0.0579 | 0.1194 | 0.0009 | 2.71 |
| 28 | 3.60 | 0.0327 | 0.1262 | 0.2643 | 0.0009 | 1.25 |
| 29 | 3.66 | 0.0360 | 0.1411 | 0.2953 | 0.0016 | 1.12 |
| 30 | 3.86 | 0.0492 | 0.1769 | 0.3657 | 0.0010 | 0.894 |
| 31 | 3.90 | 0.0534 | 0.1925 | 0.3991 | 0.0009 | 0.823 |
| 32 | 4.48 | 0.0212 | 0.0879 | 0.1860 | 0.0019 | 1.77 |
| 33 | 4.48 | 0.0191 | 0.0789 | 0.1672 | 0.0020 | 1.97 |
| 34 | 4.55 | 0.0241 | 0.1021 | 0.2164 | 0.0011 | 1.54 |
| 35 | 4.61 | 0.0281 | 0.1072 | 0.2233 | 0.0083 | 1.38 |
| 36 | 4.64 | 0.0314 | 0.1266 | 0.2656 | 0.0004 | 1.25 |
| 37 | 4.77 | 0.0370 | 0.1393 | 0.2902 | 0.0024 | 1.12 |
| 38 | 4.78 | 0.0361 | 0.1336 | 0.2772 | 0.0031 | 1.16 |
| 39 | 5.45 | 0.0226 | 0.0904 | 0.1901 | 0.0002 | 1.76 |
| 40 | 5.50 | 0.0252 | 0.1004 | 0.2108 | 0.0002 | 1.58 |
| 41 | 5.78 | 0.0256 | 0.1124 | 0.2383 | 0.0002 | 1.41 |
| 42 | 5.97 | 0.0254 | 0.0956 | 0.1989 | 0.0005 | 1.66 |
| 43 | 6.72 | 0.0467 | 0.1579 | 0.3240 | 0.0003 | 1.01 |
| 44 | 7.12 | 0.0745 | 0.2359 | 0.4820 | 0.0090 | 0.650 |
| 45 | 7.18 | 0.0760 | 0.2425 | 0.4973 | 0.0078 | 0.636 |
| 46 | 7.19 | 0.0847 | 0.2638 | 0.5361 | 0.0025 | 0.598 |
| 47 | 7.59 | 0.0764 | 0.2335 | 0.4738 | 0.0044 | 0.669 |
| 48 | 7.61 | 0.0796 | 0.2435 | 0.4935 | 0.0050 | 0.640 |
| 49 | 8.08 | 0.0716 | 0.2258 | 0.4728 | 0.0001 | 0.705 |
| 50 | 8.55 | 0.0423 | 0.1374 | 0.2878 | 0.0011 | 1.15 |
| 51 | 9.95 | 0.0831 | 0.3132 | 0.6585 | 0.0032 | 0.503 |
| 52 | 9.96 | 0.0755 | 0.2810 | 0.5909 | 0.0036 | 0.559 |
| 53 | 10.12 | 0.0533 | 0.1776 | 0.3751 | 0.0094 | 0.851 |
| 54 | 10.14 | 0.0605 | 0.2000 | 0.4219 | 0.0076 | 0.767 |
| 55 | 10.21 | 0.0389 | 0.1192 | 0.2459 | 0.0012 | 1.32 |
| 56 | 10.53 | 0.0462 | 0.1360 | 0.2760 | 0.0011 | 1.16 |
| 57 | 10.62 | 0.1245 | 0.4256 | 0.8901 | 0.0048 | 0.370 |
| 58 | 10.72 | 0.1289 | 0.4493 | 0.9409 | 0.0051 | 0.350 |
| 59 | 10.94 | 0.0813 | 0.2089 | 0.4154 | 0.0010 | 0.758 |
| 60 | 11.10 | 0.1239 | 0.2929 | 0.5724 | 0.0033 | 0.537 |
| 61 | 11.40 | 0.0509 | 0.1356 | 0.2733 | 0.0017 | 1.16 |
| 62 | 11.41 | 0.0540 | 0.1442 | 0.2908 | 0.0020 | 1.09 |
| 63 | 11.71 | 0.0710 | 0.1812 | 0.3610 | 0.0027 | 0.865 |
| 64 | 11.76 | 0.0798 | 0.2057 | 0.4108 | 0.0019 | 0.767 |
| 65 | 12.16 | 0.0425 | 0.1153 | 0.2340 | 0.0027 | 1.35 |
| 66 | 12.21 | 0.0510 | 0.1292 | 0.2590 | 0.0034 | 1.20 |
| 67 | 12.78 | 0.0811 | 0.2060 | 0.4133 | 0.0016 | 0.767 |
| 68 | 12.80 | 0.0829 | 0.2115 | 0.4257 | 0.0014 | 0.748 |
| 69 | 13.59 | 0.1943 | 0.4599 | 0.9027 | 0.0008 | 0.345 |
| 70 | 13.68 | 0.1886 | 0.4409 | 0.8641 | 0.0020 | 0.359 |
| 71 | 14.40 | 0.3830 | 0.8286 | 1.5917 | 0.0017 | 0.192 |
| 72 | 15.12 | 0.4845 | 1.0170 | 1.9387 | 0.0004 | 0.156 |
| 73 | 16.40 | 0.2532 | 0.7133 | 1.4964 | 0.0011 | 0.223 |
| 74 | 20.11 | 0.1243 | 0.2809 | 0.5574 | 0.0020 | 0.563 |
| 75 | 20.75 | 0.1999 | 0.3752 | 0.7058 | 0.0037 | 0.420 |
| 76 | 20.79 | 0.2053 | 0.3830 | 0.7188 | 0.0033 | 0.412 |
| 77 | 21.91 | 0.2450 | 0.4166 | 0.7653 | 0.0047 | 0.378 |
| 78 | 21.95 | 0.2312 | 0.4013 | 0.7428 | 0.0138 | 0.383 |
| 79 | 24.76 | 0.0906 | 0.2308 | 0.4711 | 0.0000 | 0.690 |
| 80 | 24.92 | 0.1041 | 0.2018 | 0.3824 | 0.0040 | 0.773 |
| 81 | 28.66 | 0.1111 | 0.1758 | 0.3040 | 0.0085 | 0.864 |
| 82 | 28.67 | 0.1183 | 0.1869 | 0.3229 | 0.0106 | 0.806 |
| 83 | 28.82 | 0.1227 | 0.1942 | 0.3354 | 0.0116 | 0.773 |
| 84 | 28.84 | 0.1216 | 0.1912 | 0.3296 | 0.0105 | 0.789 |
| 85 | 30.23 | 0.0449 | 0.0658 | 0.1104 | 0.0736 | 1.14 |
| 86 | 30.23 | 0.0431 | 0.0659 | 0.1124 | 0.0884 | 1.03 |
| 87 | 30.53 | 0.0079 | 0.0166 | 0.0309 | 0.0313 | 3.33 |
| 88 | 30.54 | 0.1120 | 0.1709 | 0.2904 | 0.0274 | 0.803 |
| 89 | 30.55 | 0.1054 | 0.1524 | 0.2539 | 0.0298 | 0.874 |
| 90 | 30.83 | 0.0073 | 0.0162 | 0.0305 | 0.0501 | 2.40 |

Over the whole mesh at 300 K, with the branches numbered by frequency and the means weighted by heat capacity:

| Branch | Mean THz | Heat capacity (kJ/(m³ K)) | Mean speed (km/s) | Mean width (THz) | Particle conductivity (mW/(m K)) |
| --- | --- | --- | --- | --- | --- |
| 1 | 0.25 | 18.1 | 0.523 | 0.1597 | 5.9 |
| 2 | 0.35 | 18.8 | 0.284 | 0.1535 | 1.0 |
| 3 | 0.42 | 18.8 | 0.303 | 0.1867 | 1.5 |
| 4 | 0.48 | 18.9 | 0.233 | 0.2261 | 0.5 |
| 5 | 0.55 | 18.9 | 0.262 | 0.2642 | 0.4 |
| 6 | 0.60 | 18.9 | 0.227 | 0.3286 | 0.2 |
| 7 | 0.66 | 18.9 | 0.274 | 0.3314 | 0.4 |
| 8 | 0.72 | 18.9 | 0.226 | 0.3686 | 0.3 |
| 9 | 0.79 | 18.9 | 0.210 | 0.3572 | 0.2 |
| 10 | 0.84 | 18.9 | 0.200 | 0.3480 | 0.2 |
| 11 | 0.90 | 18.9 | 0.219 | 0.3340 | 0.2 |
| 12 | 0.95 | 18.9 | 0.242 | 0.3912 | 0.2 |
| 13 | 1.01 | 18.9 | 0.237 | 0.4216 | 0.5 |
| 14 | 1.06 | 18.9 | 0.263 | 0.4650 | 0.5 |
| 15 | 1.17 | 18.9 | 0.341 | 0.4123 | 0.7 |
| 16 | 1.24 | 18.8 | 0.385 | 0.2839 | 1.8 |
| 17 | 1.29 | 18.8 | 0.249 | 0.3609 | 1.2 |
| 18 | 1.33 | 18.8 | 0.181 | 0.3470 | 0.9 |
| 19 | 1.55 | 18.8 | 1.102 | 0.2701 | 16.6 |
| 20 | 1.91 | 18.8 | 2.178 | 0.1412 | 105.0 |
| 21 | 2.28 | 18.7 | 2.417 | 0.0967 | 143.6 |
| 22 | 2.63 | 18.6 | 1.482 | 0.0802 | 49.0 |
| 23 | 2.87 | 18.6 | 1.356 | 0.0756 | 38.3 |
| 24 | 3.00 | 18.6 | 1.344 | 0.0909 | 28.8 |
| 25 | 3.18 | 18.5 | 1.182 | 0.0902 | 20.6 |
| 26 | 3.33 | 18.5 | 1.024 | 0.0971 | 18.6 |
| 27 | 3.49 | 18.4 | 1.017 | 0.1090 | 13.7 |
| 28 | 3.62 | 18.4 | 0.807 | 0.1193 | 9.6 |
| 29 | 3.76 | 18.4 | 0.784 | 0.1329 | 11.4 |
| 30 | 3.88 | 18.3 | 0.671 | 0.1436 | 6.6 |
| 31 | 4.08 | 18.3 | 0.928 | 0.1373 | 14.8 |
| 32 | 4.27 | 18.2 | 0.865 | 0.1241 | 7.3 |
| 33 | 4.38 | 18.2 | 0.960 | 0.1183 | 13.7 |
| 34 | 4.50 | 18.1 | 0.611 | 0.1148 | 7.8 |
| 35 | 4.61 | 18.1 | 0.640 | 0.1150 | 7.1 |
| 36 | 4.79 | 18.0 | 0.739 | 0.1227 | 7.2 |
| 37 | 5.09 | 17.9 | 1.842 | 0.1241 | 42.6 |
| 38 | 5.41 | 17.8 | 2.252 | 0.1118 | 62.3 |
| 39 | 5.87 | 17.6 | 1.740 | 0.1164 | 35.0 |
| 40 | 6.12 | 17.5 | 1.348 | 0.1097 | 27.0 |
| 41 | 6.36 | 17.4 | 1.534 | 0.1255 | 23.3 |
| 42 | 6.57 | 17.3 | 1.874 | 0.1496 | 34.2 |
| 43 | 6.84 | 17.1 | 1.381 | 0.1578 | 18.0 |
| 44 | 7.05 | 17.0 | 0.782 | 0.1995 | 4.4 |
| 45 | 7.17 | 17.0 | 0.759 | 0.1867 | 4.2 |
| 46 | 7.29 | 16.9 | 0.785 | 0.2248 | 3.6 |
| 47 | 7.44 | 16.8 | 0.870 | 0.2424 | 5.1 |
| 48 | 7.68 | 16.7 | 1.306 | 0.2844 | 7.3 |
| 49 | 8.67 | 16.2 | 1.316 | 0.2154 | 19.6 |
| 50 | 8.92 | 16.0 | 2.091 | 0.2076 | 41.7 |
| 51 | 9.18 | 15.8 | 2.285 | 0.2490 | 25.0 |
| 52 | 9.60 | 15.6 | 2.004 | 0.1872 | 26.6 |
| 53 | 9.96 | 15.4 | 1.262 | 0.2299 | 8.3 |
| 54 | 10.17 | 15.2 | 1.496 | 0.2695 | 9.0 |
| 55 | 10.32 | 15.1 | 1.511 | 0.2638 | 10.7 |
| 56 | 10.49 | 15.0 | 1.263 | 0.2975 | 7.6 |
| 57 | 10.72 | 14.9 | 0.946 | 0.2476 | 5.2 |
| 58 | 10.95 | 14.7 | 0.940 | 0.2151 | 6.4 |
| 59 | 11.12 | 14.6 | 0.712 | 0.1874 | 2.9 |
| 60 | 11.29 | 14.5 | 0.940 | 0.1842 | 5.6 |
| 61 | 11.48 | 14.4 | 0.879 | 0.1921 | 4.1 |
| 62 | 11.60 | 14.3 | 0.891 | 0.1968 | 4.1 |
| 63 | 11.79 | 14.2 | 0.774 | 0.1871 | 3.1 |
| 64 | 11.92 | 14.1 | 0.702 | 0.1718 | 2.8 |
| 65 | 12.04 | 14.0 | 0.669 | 0.1507 | 3.0 |
| 66 | 12.14 | 13.9 | 0.572 | 0.1983 | 1.8 |
| 67 | 12.68 | 13.6 | 1.724 | 0.2841 | 9.1 |
| 68 | 12.94 | 13.4 | 1.100 | 0.2641 | 3.9 |
| 69 | 13.35 | 13.1 | 0.962 | 0.4197 | 1.9 |
| 70 | 13.74 | 12.8 | 1.937 | 0.5255 | 7.4 |
| 71 | 14.21 | 12.5 | 1.115 | 0.6778 | 2.1 |
| 72 | 14.54 | 12.3 | 1.731 | 0.7762 | 3.3 |
| 73 | 17.37 | 10.3 | 7.301 | 0.6094 | 77.1 |
| 74 | 20.11 | 8.5 | 4.249 | 0.4044 | 28.8 |
| 75 | 20.98 | 8.0 | 3.238 | 0.3958 | 14.5 |
| 76 | 21.67 | 7.6 | 2.819 | 0.3692 | 14.3 |
| 77 | 22.55 | 7.0 | 4.120 | 0.3524 | 37.9 |
| 78 | 22.97 | 6.8 | 4.211 | 0.3255 | 26.0 |
| 79 | 25.71 | 5.4 | 4.928 | 0.2427 | 34.0 |
| 80 | 26.24 | 5.1 | 6.520 | 0.2285 | 71.4 |
| 81 | 28.01 | 4.4 | 3.619 | 0.1754 | 22.2 |
| 82 | 28.51 | 4.2 | 2.975 | 0.1840 | 19.5 |
| 83 | 29.00 | 4.0 | 0.871 | 0.1937 | 1.3 |
| 84 | 29.14 | 4.0 | 0.665 | 0.1804 | 0.7 |
| 85 | 30.17 | 3.6 | 0.185 | 0.1479 | 0.1 |
| 86 | 30.24 | 3.6 | 0.256 | 0.1710 | 0.1 |
| 87 | 30.31 | 3.5 | 0.332 | 0.1670 | 0.2 |
| 88 | 30.39 | 3.5 | 0.533 | 0.1433 | 0.8 |
| 89 | 30.61 | 3.4 | 0.589 | 0.1286 | 0.8 |
| 90 | 30.82 | 3.4 | 0.444 | 0.1128 | 0.5 |

The heat capacity comes to 1.32 MJ/(m³ K), and the last column to 1.37 W/(m K). The mean mode moves at 1.14 km/s and has a width of 0.23 THz, against a mean spacing between branches of 30.94/90 = 0.34 THz. Weighted by the particle conductivity, the median speed is 3.51 km/s, the median lifetime 1.3 ps and the median mean free path 4.5 nm.

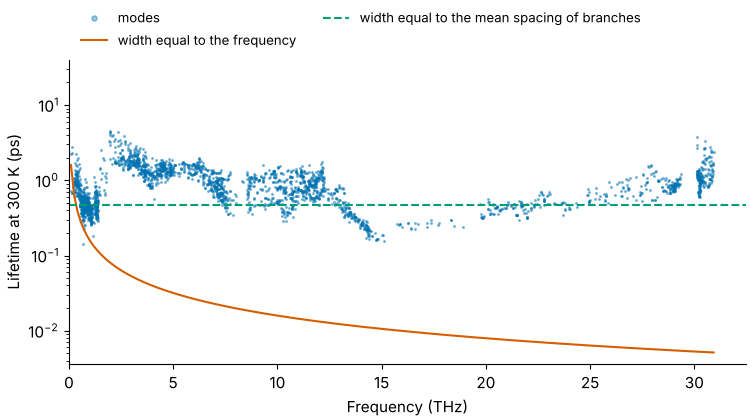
The lifetimes at 300 K of 2,500 modes of S51, picked at random from the mesh's distinct wave vectors. Modes below the dashed line overlap their neighbours, as do some above it where branches crowd. Below the solid line a mode would hardly oscillate, and 4 of those drawn lie there.

#### The conductivity

Conductivities are in W/(m K). x, y and z are the Cartesian axes in which the conventional cell's unit vectors are a = (1.000, 0.000, 0.001), b = (0.258, 0.966, 0.000), c = (0.047, 0.221, 0.974).

| T (K) | xx | yy | zz | yz | xz | xy | Mean as particles | Mean between branches | Mean in total | Width ÷ frequency, capped at 100%, mean by heat capacity |
| --- | --- | --- | --- | --- | --- | --- | --- | --- | --- | --- |
| 50 | 4.280 | 4.176 | 0.064 | −0.001 | 0.003 | 0.338 | 2.770 | 0.070 | 2.840 | 4.9% |
| 100 | 3.714 | 3.663 | 0.058 | −0.001 | 0.004 | 0.350 | 2.321 | 0.157 | 2.478 | 6.8% |
| 150 | 3.107 | 3.088 | 0.061 | −0.001 | 0.004 | 0.394 | 1.871 | 0.214 | 2.085 | 8.4% |
| 200 | 2.771 | 2.765 | 0.069 | −0.002 | 0.005 | 0.363 | 1.619 | 0.249 | 1.868 | 10.0% |
| 300 | 2.443 | 2.436 | 0.087 | −0.002 | 0.005 | 0.194 | 1.369 | 0.287 | 1.656 | 13.1% |
| 400 | 2.214 | 2.200 | 0.105 | −0.003 | 0.006 | 0.060 | 1.202 | 0.304 | 1.506 | 16.1% |
| 500 | 2.009 | 1.991 | 0.120 | −0.003 | 0.006 | −0.013 | 1.060 | 0.313 | 1.373 | 18.9% |
| 600 | 1.830 | 1.811 | 0.134 | −0.004 | 0.007 | −0.049 | 0.940 | 0.318 | 1.258 | 21.4% |
| 750 | 1.611 | 1.593 | 0.152 | −0.004 | 0.007 | −0.070 | 0.795 | 0.323 | 1.119 | 24.0% |
| 900 | 1.443 | 1.426 | 0.169 | −0.005 | 0.008 | −0.074 | 0.685 | 0.328 | 1.013 | 25.7% |

At 300 K the principal values are 0.0871, 2.25 and 2.63, and the terms between branches give 17% of the mean. From 300 to 600 K the mean goes as T to the power −0.40, where particles with a classical heat capacity would give −1. The value at 50 K hangs on few modes, and is the least sure.

With the heat capacity C, the mean conductivity gives the diffusivity κ/C, which sets how fast a change of temperature spreads, and the effusivity √(κC), which sets how much heat a surface takes up.

| T (K) | κ (W/(m K)) | C (MJ/(m³ K)) | Diffusivity (mm²/s) | Effusivity (W √s/(m² K)) |
| --- | --- | --- | --- | --- |
| 100 | 2.48 | 0.774 | 3.20 | 1390 |
| 300 | 1.66 | 1.32 | 1.26 | 1480 |
| 600 | 1.26 | 1.56 | 0.807 | 1400 |

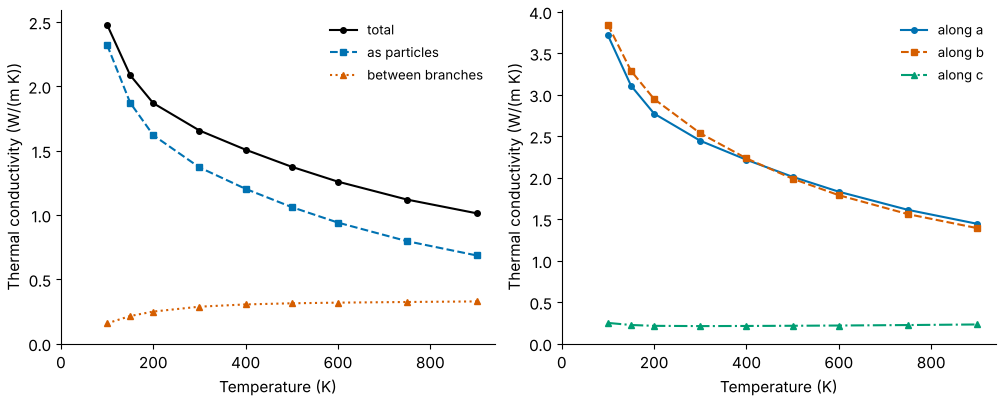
The lattice's thermal conductivity of S51, from the first run (on a mesh, with Lorentzian lines), as the mean over directions with its two parts (left), and in total along the conventional cell's axes (right).

#### Which phonons carry it

| Frequency (THz) | Particle conductivity at 300 K (mW/(m K)) |
| --- | --- |
| 0.00 to 1.55 | 30.3 |
| 1.55 to 3.09 | 365.0 |
| 3.09 to 4.64 | 129.1 |
| 4.64 to 6.19 | 173.6 |
| 6.19 to 7.73 | 102.7 |
| 7.73 to 9.28 | 61.7 |
| 9.28 to 10.83 | 94.7 |
| 10.83 to 12.37 | 35.1 |
| 12.37 to 13.92 | 20.7 |
| 13.92 to 15.47 | 5.8 |
| 15.47 to 17.01 | 9.6 |
| 17.01 to 18.56 | 31.7 |
| 18.56 to 20.11 | 47.4 |
| 20.11 to 21.65 | 36.7 |
| 21.65 to 23.20 | 55.5 |
| 23.20 to 24.75 | 17.9 |
| 24.75 to 26.29 | 56.4 |
| 26.29 to 27.84 | 62.0 |
| 27.84 to 29.39 | 30.7 |
| 29.39 to 30.93 | 2.4 |

| Mean free path up to (nm) | Share of the particle conductivity |
| --- | --- |
| 0.24 | 0.2% |
| 0.48 | 1.1% |
| 0.96 | 5.6% |
| 1.9 | 18.6% |
| 3.9 | 43.8% |
| 7.7 | 73.8% |
| 15 | 95.5% |

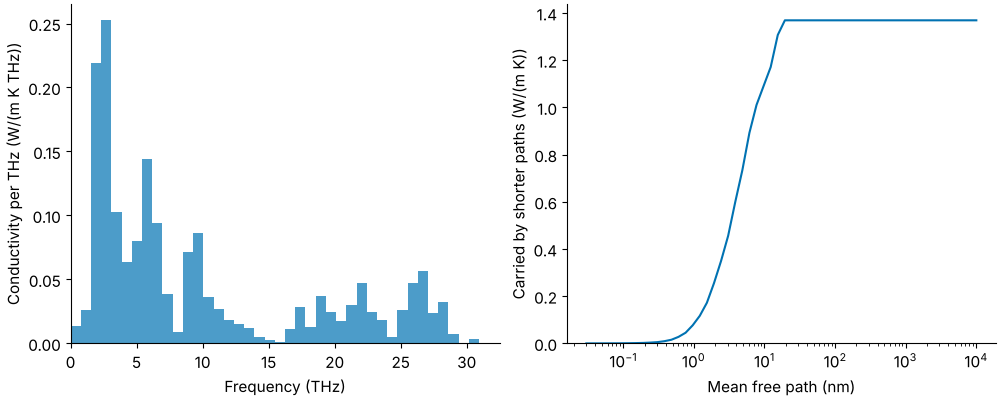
Which phonons of S51 carry the particle part of the conductivity at 300 K, by frequency (left) and accumulated over mean free path (right). Half of it comes from under 6.1 THz, and half from paths shorter than 4.5 nm.

Walls a distance L apart add a rate of about v/L to each mode. This is the mean conductivity with them, taking the terms between branches as unchanged, beside that of an isotopically pure crystal.

| T (K) | Large crystal | L = 10 nm | L = 30 nm | L = 100 nm | L = 1,000 nm | No isotopes |
| --- | --- | --- | --- | --- | --- | --- |
| 100 | 2.48 | 1.02 | 1.56 | 2.06 | 2.42 | 2.55 |
| 300 | 1.66 | 1.21 | 1.45 | 1.58 | 1.65 | 1.67 |
| 600 | 1.26 | 1.06 | 1.18 | 1.23 | 1.26 | 1.27 |

#### Convergence

At 300 K, as means over directions in W/(m K):

| Run | Wave vectors | Range of the constants (Å) | As particles | Between branches | Total |
| --- | --- | --- | --- | --- | --- |
| Main | 180 | 5.87 | 1.369 | 0.287 | 1.656 |
| Coarser mesh | 70 | 5.87 | 1.388 | 0.263 | 1.651 |
| Coarser mesh and shorter range | 70 | 4.82 | 1.380 | 0.263 | 1.643 |

The potential was tested against r²SCAN+rVV10 in a cell of 30 atoms of S51, at rest and with every atom moved at random by about 0.06 Å along each axis, one way and then the opposite way. The part of the forces that changes sign is harmonic, and the part that keeps its sign is anharmonic.

| Part | DFT's rms force (eV/Å) | The potential's over DFT's, by least squares | Rms miss |
| --- | --- | --- | --- |
| Harmonic | 2.0224 | 0.99 | 3% |
| Anharmonic | 0.4624 | 1.00 | 2% |

The runs' differences give an error bar on the mean at 300 K. Where the finer mesh gives more, what a mesh misses is taken to go as its spacing. The particle part goes as the harmonic constants to the power 3.5, over the square of the cubic ones, and the coherence roughly as the root of the harmonic ones. Scaling each set to match DFT's forces gives the last two rows.

| Source | Arithmetic | Change (W/(m K)) |
| --- | --- | --- |
| Mesh, carried on to an endless one | (1.656 − 1.651)/(∛(180/70) − 1) | 0.014 |
| Range of the constants | 1.643 − 1.651 | −0.008 |
| The potential against DFT, in the particle part | 1.369 × (1.00²/0.99^3.5 − 1) | 0.049 |
| The potential against DFT, in the coherence | 0.287 × (1/√0.99 − 1) | 0.001 |

The root of the sum of their squares is 0.052 W/(m K).

A finite mesh misses the longest sound waves, and relaxation times treat collisions that keep the crystal momentum as if they resisted the flow. Both tend to make the value too low, and leaving out four-phonon scattering and defects makes it too high.

### The polymorph's values

At 300 K the mean is 1.66 ± 0.05 W/(m K). That bar is the mean's alone, and covers the mesh and the range of the third-order constants, and the potential's difference from DFT. It doesn't cover the harmonic supercell's size, four-phonon scattering, the shift of frequencies with temperature or defects, which may matter more.

At 300 K S51 conducts 2.44, 2.53 and 0.211 W/(m K) along its conventional axes a, b and c. Half of its particle part comes from mean free paths under 4.5 nm, and grains of 30 nm would bring the mean down to 1.45 W/(m K).

The formula for the coherence counts beating within one layer, chain or molecular unit as flow, even where no force joins that unit to the next. So it can overstate the conductivity across weak bonds, and with it the mean, which the bar doesn't cover. In S51 the modes' widths at 300 K average 13% of their frequencies, counting none as over 100%, and modes wider than their frequency hold 0.2% of the heat capacity. The theory takes the widths to be small, so the value is far rougher than its bar. With the force constants interpolated between the supercell's own wave vectors, S51 has imaginary modes down to 0.12i THz, which are left out of any sum that meets them. At q = (−3/29, −4/29, 4/29) in the conventional cell's reciprocal axes, interpolation gives 0.12i THz, and a supercell that holds that wave vector gives 0.22 THz. So that mode is an artefact of the interpolation. In S51 45% of the rms force at 600 K isn't harmonic, so its values at that temperature and above are rough. For Xe in S51 48% of the rms force isn't harmonic at 100 K, so that element's motion is rough from there. No separate long-range electric term is added to the phonons, so the splitting of longitudinal from transverse optical modes is missing at Γ and rough near it. The values are for a perfect crystal, and assume that the phase survives at each temperature.

The terms between branches here have Lorentzian lines, which overstate the pairs of modes that lie far apart in frequency. A rough test took the modes as damped oscillators instead, with 16 wave vectors, a small supercell and the widths found before. At 300 K it lowers the mean conductivity of S51 by 1%, or 25% in the worst direction. So the values with Lorentzians are probably too high by about that much, which their bars don't cover.

Further known sources of error: the Lorentzian lines, which overstate the terms between branches; the mesh of k-points or wave vectors.

## Inelastic neutron scattering of polymorph S51

The phonons here are calculated in the learned interatomic potential that was used for the structure search.

A neutron that creates a phonon loses that phonon's energy, so the scattering at each momentum transfer Q maps the spectrum. For one mode of angular frequency ω and eigenvector e, the strength is |Σ b·exp(−Q·U·Q/2)·(Q·e)/√m|²·(n + 1)·ħ/(2ω). Σ runs over the primitive cell's N atoms, b is the natural element's coherent scattering length in pymatgen's table, U the atom's mean square displacement, m its mass and n the mode's occupation. The dynamical matrix is taken at Q with the atoms' positions in its phases, so e already holds the phase factor through which the atoms interfere. S(Q, E) is the sum of the strengths in an energy bin, averaged over the directions of Q, and divided by N and by the bin's width. Modes under 0.1 THz are left out.

### Polymorph S51

The phonons are the learned potential's, from a supercell of 1680 atoms. In each of 40 shells of Q, 0.25 1/Å thick, 100 vectors were drawn at random. The table gives S(Q, E) in thousandths of fm² per meV and atom, averaged over ranges of Q in 1/Å. Empty rows are skipped. Below the optical modes the scattering comes from few of the vectors, and is the least sure. Warming fills the low modes, but its thermal factor also weakens every one-phonon line, so the warm spectrum can lie under the cold one at high energies.

| Energy (meV) | 20 K, Q 0 to 2 | 20 K, Q 2 to 4 | 20 K, Q 4 to 6 | 20 K, Q 6 to 8 | 20 K, Q 8 to 10 | 300 K, Q 2 to 10 |
| --- | --- | --- | --- | --- | --- | --- |
| 0.0 to 2.6 | 19.6 | 130.9 | 245.6 | 401.6 | 536.2 | 730.7 |
| 2.6 to 5.2 | 7.0 | 58.0 | 123.1 | 203.0 | 264.3 | 208.9 |
| 5.2 to 7.8 | 2.1 | 20.4 | 46.5 | 84.3 | 120.9 | 102.8 |
| 7.8 to 10.4 | 1.6 | 17.9 | 46.8 | 73.4 | 119.2 | 103.5 |
| 10.4 to 13.0 | 2.9 | 34.9 | 84.6 | 144.8 | 185.5 | 140.7 |
| 13.0 to 15.7 | 3.4 | 31.7 | 81.0 | 130.0 | 203.4 | 121.5 |
| 15.7 to 18.3 | 3.2 | 24.9 | 71.2 | 103.6 | 157.8 | 86.7 |
| 18.3 to 20.9 | 3.0 | 23.1 | 65.1 | 110.3 | 153.8 | 76.0 |
| 20.9 to 23.5 | 0.3 | 5.6 | 15.2 | 32.6 | 34.0 | 20.4 |
| 23.5 to 26.1 | 1.1 | 13.9 | 30.9 | 61.5 | 90.4 | 37.9 |
| 26.1 to 28.7 | 1.1 | 10.4 | 29.1 | 49.3 | 68.8 | 29.8 |
| 28.7 to 31.3 | 2.2 | 16.0 | 47.2 | 80.1 | 103.9 | 45.0 |
| 31.3 to 33.9 | 0.3 | 2.3 | 7.1 | 12.5 | 14.4 | 6.9 |
| 33.9 to 36.5 | 0.3 | 4.8 | 15.7 | 22.1 | 36.6 | 15.1 |
| 36.5 to 39.1 | 0.6 | 5.8 | 14.2 | 25.0 | 32.4 | 14.5 |
| 39.1 to 41.8 | 1.1 | 8.7 | 19.0 | 38.1 | 53.0 | 21.0 |
| 41.8 to 44.4 | 1.3 | 10.1 | 25.7 | 44.9 | 65.7 | 23.7 |
| 44.4 to 47.0 | 1.6 | 10.8 | 28.4 | 47.7 | 80.2 | 23.4 |
| 47.0 to 49.6 | 2.4 | 12.4 | 31.6 | 55.3 | 74.3 | 24.5 |
| 49.6 to 52.2 | 1.5 | 7.6 | 18.5 | 28.5 | 46.1 | 14.5 |
| 52.2 to 54.8 | 1.1 | 4.6 | 12.5 | 20.5 | 30.0 | 11.3 |
| 54.8 to 57.4 | 0.8 | 3.6 | 9.3 | 19.4 | 25.3 | 8.6 |
| 57.4 to 60.0 | 0.9 | 4.9 | 11.5 | 21.2 | 33.5 | 9.8 |
| 60.0 to 62.6 | 0.1 | 1.2 | 2.4 | 6.4 | 6.4 | 2.4 |
| 62.6 to 65.2 | 0.0 | 0.1 | 0.3 | 0.5 | 0.8 | 0.2 |
| 65.2 to 67.9 | 0.1 | 0.8 | 1.8 | 2.6 | 2.7 | 1.5 |
| 67.9 to 70.5 | 0.0 | 0.5 | 1.3 | 1.9 | 2.9 | 1.2 |
| 70.5 to 73.1 | 0.0 | 0.3 | 0.7 | 1.0 | 2.1 | 0.7 |
| 73.1 to 75.7 | 0.0 | 0.3 | 1.5 | 1.8 | 2.3 | 1.1 |
| 75.7 to 78.3 | 0.0 | 0.5 | 1.2 | 2.0 | 3.5 | 1.3 |
| 78.3 to 80.9 | 0.0 | 0.4 | 0.6 | 1.6 | 2.0 | 0.8 |
| 80.9 to 83.5 | 0.3 | 1.0 | 3.2 | 4.7 | 7.3 | 2.8 |
| 83.5 to 86.1 | 0.2 | 0.9 | 2.4 | 5.8 | 7.8 | 2.8 |
| 86.1 to 88.7 | 0.2 | 1.2 | 3.8 | 7.6 | 9.7 | 3.9 |
| 88.7 to 91.3 | 0.3 | 1.9 | 6.2 | 10.5 | 15.2 | 5.8 |
| 91.3 to 93.9 | 0.1 | 1.1 | 2.7 | 4.4 | 8.5 | 2.8 |
| 93.9 to 96.6 | 0.1 | 0.7 | 2.6 | 3.0 | 3.8 | 1.8 |
| 96.6 to 99.2 | 0.2 | 0.5 | 1.3 | 3.4 | 4.5 | 1.6 |
| 99.2 to 101.8 | 0.1 | 0.3 | 0.5 | 1.7 | 1.9 | 0.7 |
| 101.8 to 104.4 | 0.2 | 0.7 | 1.7 | 2.8 | 6.5 | 1.8 |
| 104.4 to 107.0 | 0.1 | 0.7 | 1.7 | 2.9 | 5.5 | 1.7 |
| 107.0 to 109.6 | 0.1 | 0.8 | 1.2 | 2.7 | 3.2 | 1.2 |
| 109.6 to 112.2 | 0.1 | 0.5 | 1.7 | 2.3 | 4.4 | 1.3 |
| 112.2 to 114.8 | 0.2 | 0.9 | 1.8 | 2.6 | 4.6 | 1.6 |
| 114.8 to 117.4 | 0.2 | 1.0 | 2.7 | 5.1 | 6.4 | 2.4 |
| 117.4 to 120.0 | 0.3 | 2.3 | 5.1 | 9.3 | 13.6 | 4.5 |
| 120.0 to 122.7 | 0.2 | 2.0 | 3.8 | 7.6 | 11.2 | 3.5 |
| 122.7 to 125.3 | 0.5 | 3.1 | 6.8 | 15.0 | 18.9 | 4.5 |
| 125.3 to 127.9 | 0.9 | 4.3 | 9.8 | 18.7 | 29.1 | 6.6 |
| 127.9 to 130.5 | 0.0 | 0.1 | 0.1 | 0.3 | 0.4 | 0.1 |

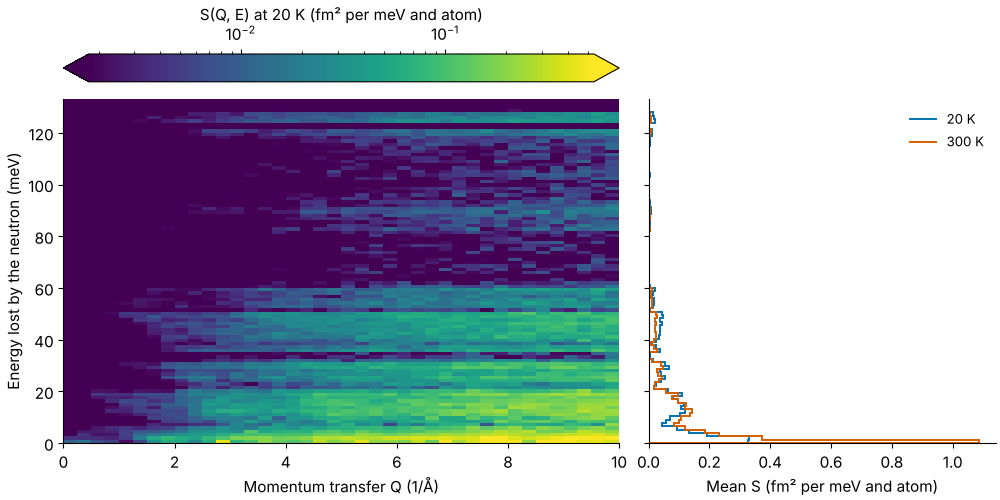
The coherent one-phonon scattering by a powder of S51 at 20 K (left, on a logarithmic scale), and its mean over Q from 2 to 10 1/Å at two temperatures (right). The speckle comes from sampling 100 vectors in each shell of Q.

These are the peaks of the mean spectrum at 20 K. A peak is a bin, 1.30 meV wide, that stands over three combined standard errors above the dip between it and any higher one. The search starts after the first bin that lies wholly above 0.1 THz, and at most the ten highest are listed. The spectrum is highest at 2.0 meV, with S = 0.3294 ±0.0105, but that bin doesn't pass this test, so the table omits it.

| Energy (meV) | THz | S (fm² per meV and atom) | Standard error of S over ten batches of directions |
| --- | --- | --- | --- |
| 12.4 | 3.00 | 0.1209 | ±0.0041 |
| 15.0 | 3.63 | 0.1174 | ±0.0025 |
| 18.9 | 4.57 | 0.1111 | ±0.0038 |
| 25.4 | 6.15 | 0.0557 | ±0.0023 |
| 29.4 | 7.10 | 0.0687 | ±0.0023 |
| 35.9 | 8.68 | 0.0362 | ±0.0025 |
| 48.9 | 11.83 | 0.0477 | ±0.0011 |
| 54.2 | 13.09 | 0.0176 | ±0.0007 |
| 59.4 | 14.36 | 0.0208 | ±0.0014 |
| 124.6 | 30.13 | 0.0218 | ±0.0005 |

### Limits

As a test, six supercells were drawn from the harmonic phonons' own distribution of displacements, with zero-point motion. This is the rms force that the harmonic constants miss in them, as a share of the whole, at the first of 100, 300 and 600 K where it passes 40%. The test's supercell is smaller than the phonons', and has harmonic constants of its own. A large share need not shift an element's mean frequency much.

| T (K) | All atoms of S51 | O | Mo | Xe |
| --- | --- | --- | --- | --- |
| 100 | 18% | 17% | 19% | 48% |
| 600 | 45% | 42% | 39% | 89% |

The bars cover the sampling alone. Incoherent scattering, absorption, scattering by several phonons and the modes' widths are left out, as is which Q and E an instrument can reach. With the force constants interpolated between the supercell's own wave vectors, S51 has imaginary modes down to 0.12i THz, which are left out of any sum that meets them. At q = (−3/29, −4/29, 4/29) in the conventional cell's reciprocal axes, interpolation gives 0.12i THz, and a supercell that holds that wave vector gives 0.22 THz. So that mode is an artefact of the interpolation. In S51 45% of the rms force at 600 K isn't harmonic, so its values at that temperature and above are rough. For Xe in S51 48% of the rms force isn't harmonic at 100 K, so that element's motion is rough from there. No separate long-range electric term is added to the phonons, so the splitting of longitudinal from transverse optical modes is missing at Γ and rough near it.

## Powder patterns and thermal motion of polymorph S51

DFT here is VASP in r²SCAN+rVV10.

The phonons here are calculated in the learned interatomic potential that was used for the structure search.

A powder pattern is how a laboratory would recognise the phase. The lines' places follow from the cell by Bragg's law, λ = 2d sin θ, and their strengths from the structure factor F = Σ f·exp(−2π² g·U·g)·exp(2πi g·r), summed over the atoms. Here g is the reciprocal vector of length 1/d, r an atom's place, U its tensor of mean square displacements, and f its scattering strength. For X-rays f starts at the atomic number and falls with sin θ/λ, and for neutrons it's a fixed length, which doesn't grow with the atomic number. Both come from standard tables for neutral, natural atoms. The wavelength is set to λ = 1.5406 Å (copper Kα₁) throughout.

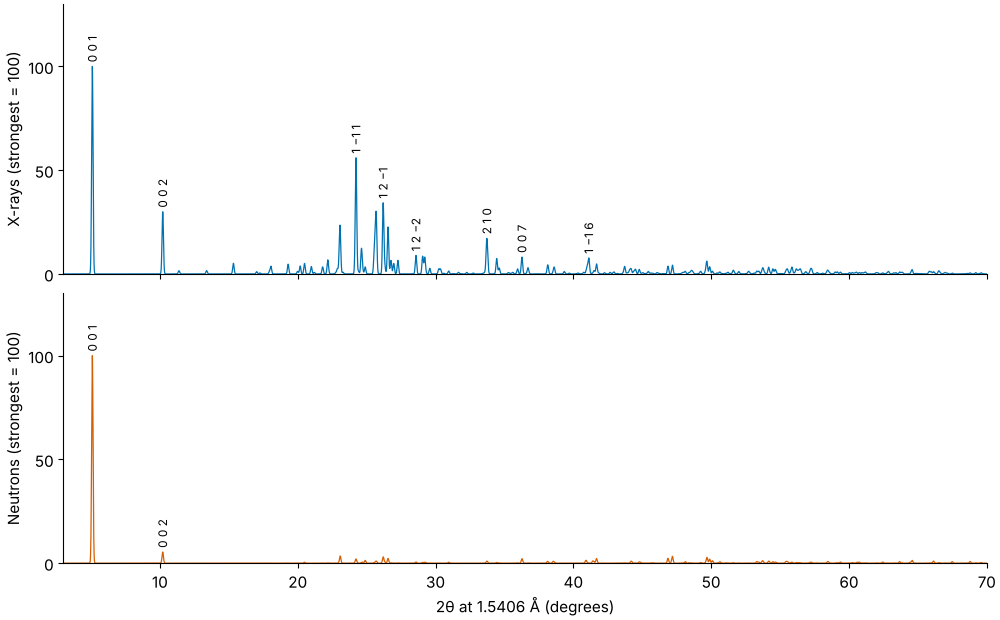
The calculated powder pattern of S51, for X-rays (top) and neutrons (bottom). Lines are given a full width of 0.12°, and some strong peaks are labelled, in the conventional cell of S51, by the reflection that adds the most at their top.

### Polymorph S51

DFT's static cell, in P-1, has a = 5.332, b = 8.297 and c = 17.754 Å, with α = 77.3°, β = 87.2° and γ = 74.4°. No thermal expansion could be calculated for it, so that cell is used, and a warm sample's lines would shift.

#### Thermal motion

An atom of mass m has U = Σ E·e·e*/(m·ω²), averaged over the mesh's wave vectors and summed over the branches, where E is a mode's energy with its zero-point part and e the atom's part of its eigenvector. These come from the learned potential's harmonic phonons, on a mesh of 14×10×4. A finite mesh misses a little of the longest waves' motion. At 300 K the distinct sites have the following, in Å², with B = 8π²U for the mean.

| Element and Wyckoff letter | x | y | z | Least U | Middle | Greatest | Mean U | B |
| --- | --- | --- | --- | --- | --- | --- | --- | --- |
| O i | 0.2328 | 0.1747 | 0.1811 | 0.0207 | 0.0268 | 0.0283 | 0.0252 | 1.99 |
| O i | 0.4343 | 0.4864 | 0.8190 | 0.0205 | 0.0262 | 0.0277 | 0.0248 | 1.96 |
| O i | 0.5725 | 0.0555 | 0.0721 | 0.0073 | 0.0108 | 0.0337 | 0.0173 | 1.36 |
| O i | 0.0947 | 0.6102 | 0.9283 | 0.0072 | 0.0108 | 0.0342 | 0.0174 | 1.37 |
| O i | 0.4205 | 0.3902 | 0.0544 | 0.0050 | 0.0112 | 0.0256 | 0.0139 | 1.10 |
| O i | 0.2462 | 0.2762 | 0.9476 | 0.0050 | 0.0112 | 0.0249 | 0.0137 | 1.08 |
| O i | 0.9051 | 0.8373 | 0.1799 | 0.0204 | 0.0263 | 0.0287 | 0.0251 | 1.98 |
| O i | 0.2399 | 0.7234 | 0.0698 | 0.0072 | 0.0109 | 0.0332 | 0.0171 | 1.35 |
| O i | 0.0869 | 0.0572 | 0.0534 | 0.0050 | 0.0112 | 0.0249 | 0.0137 | 1.08 |
| Mo i | 0.2050 | 0.2337 | 0.0852 | 0.0049 | 0.0067 | 0.0199 | 0.0105 | 0.83 |
| Mo i | 0.4613 | 0.4328 | 0.9150 | 0.0049 | 0.0067 | 0.0199 | 0.0105 | 0.83 |
| Mo i | 0.8723 | 0.8997 | 0.0842 | 0.0049 | 0.0067 | 0.0198 | 0.0105 | 0.83 |
| Xe i | 0.7436 | 0.0915 | 0.3118 | 0.0670 | 0.0933 | 0.1382 | 0.0995 | 7.85 |
| Xe i | 0.9482 | 0.5079 | 0.6599 | 0.0871 | 0.1313 | 0.2393 | 0.1526 | 12.04 |
| Xe i | 0.3652 | 0.7788 | 0.4707 | 0.1016 | 0.1476 | 0.3450 | 0.1981 | 15.64 |

| T (K) | Mean U of O | Mean U of Mo | Mean U of Xe |
| --- | --- | --- | --- |
| 0 | 0.0041 | 0.0012 | 0.0058 |
| 100 | 0.0077 | 0.0038 | 0.0503 |
| 200 | 0.0130 | 0.0071 | 0.1001 |
| 300 | 0.0187 | 0.0105 | 0.1500 |
| 400 | 0.0245 | 0.0139 | 0.2000 |
| 600 | 0.0363 | 0.0208 | 0.2999 |
| 900 | 0.0541 | 0.0311 | 0.4498 |

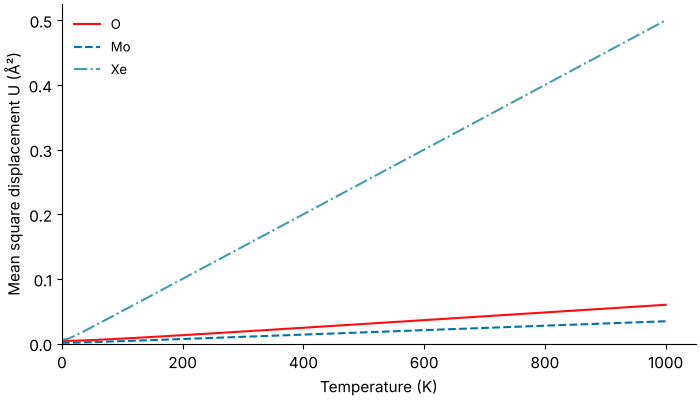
The harmonic mean square displacement along one direction in S51, averaged over directions and over each element's atoms. What remains at 0 K is zero-point motion.

#### The strongest X-ray line, worked through

For 0 0 1, d = 17.3217 Å, so 2θ = 5.10° and sin θ/λ = 0.0289 per Å. Each element's sum is over its atoms in the calculated cell of 30, and holds their phases and thermal factors.

| Element | f (electrons) | Sum, real part | Imaginary part |
| --- | --- | --- | --- |
| O | 7.93 | 13.582 | 0.006 |
| Mo | 41.63 | 5.162 | 0.002 |
| Xe | 53.63 | −3.767 | −0.001 |

Adding f times each sum gives |F| = 120.6 electrons. The line's strength is |F|² times the number of equivalent reflections, 2, times the Lorentz and polarisation factor (1 + cos²2θ)/(sin²θ·cos θ) = 1008.3. Neutrons have the same form without the factor 1 + cos²2θ.

#### Lines

From 2θ = 3.1° to 70°, 94 distinct reflections reach 1% of the strongest for X-rays or for neutrons. Reflections that overlap are listed apart.

| h k l | d (Å) | 2θ (°) | Equivalents | X-ray F (electrons) | X-ray strength (strongest = 100) | Neutron F (fm) | Neutron strength (strongest = 100) |
| --- | --- | --- | --- | --- | --- | --- | --- |
| 0 0 1 | 17.3217 | 5.10 | 2 | 120.6 | 100.0 | 94.9 | 100.0 |
| 0 0 2 | 8.6609 | 10.21 | 2 | 132.5 | 29.9 | 43.9 | 5.4 |
| 0 1 1 | 7.7675 | 11.38 | 2 | 33.9 | 1.6 | 3.0 | 0.0 |
| 0 1 −1 | 6.6074 | 13.39 | 2 | 40.6 | 1.6 | 3.6 | 0.0 |
| 0 0 3 | 5.7739 | 15.33 | 2 | 83.1 | 5.2 | 1.3 | 0.0 |
| 0 1 3 | 5.2054 | 17.02 | 2 | 42.9 | 1.1 | 4.3 | 0.0 |
| 1 0 −1 | 4.9388 | 17.95 | 2 | 43.5 | 1.0 | 3.9 | 0.0 |
| 1 0 1 | 4.9101 | 18.05 | 2 | 56.5 | 1.7 | 5.4 | 0.0 |
| 1 1 1 | 4.9071 | 18.06 | 2 | 60.4 | 1.9 | 5.6 | 0.0 |
| 1 1 −1 | 4.5941 | 19.30 | 2 | 100.6 | 4.7 | 9.7 | 0.1 |
| 1 0 −2 | 4.4387 | 19.99 | 2 | 53.2 | 1.2 | 5.1 | 0.0 |
| 1 0 2 | 4.3973 | 20.18 | 2 | 95.1 | 3.8 | 9.6 | 0.1 |
| 0 0 4 | 4.3304 | 20.49 | 2 | 110.8 | 5.1 | 25.0 | 0.4 |
| 0 1 −3 | 4.2296 | 20.99 | 2 | 95.6 | 3.6 | 9.3 | 0.1 |
| 1 1 −2 | 4.0722 | 21.81 | 2 | 97.1 | 3.4 | 10.1 | 0.1 |
| 1 1 3 | 4.0051 | 22.18 | 2 | 134.6 | 6.3 | 13.2 | 0.1 |
| 0 2 2 | 3.8837 | 22.88 | 2 | 86.9 | 2.5 | 9.2 | 0.0 |
| 1 0 −3 | 3.8581 | 23.03 | 2 | 168.2 | 9.1 | 17.1 | 0.2 |
| −1 1 1 | 3.8510 | 23.08 | 2 | 212.7 | 14.5 | 57.6 | 1.9 |
| 1 −1 0 | 3.8489 | 23.09 | 2 | 78.8 | 2.0 | 52.2 | 1.5 |
| −1 1 2 | 3.6755 | 24.20 | 2 | 160.7 | 7.5 | 18.2 | 0.2 |
| 1 −1 1 | 3.6701 | 24.23 | 2 | 405.5 | 47.7 | 60.3 | 1.9 |
| 1 2 1 | 3.6663 | 24.26 | 2 | 95.1 | 2.6 | 5.9 | 0.0 |
| 0 2 −1 | 3.6444 | 24.40 | 2 | 68.0 | 1.3 | 7.4 | 0.0 |
| 0 2 3 | 3.6124 | 24.62 | 2 | 206.2 | 11.9 | 22.1 | 0.2 |
| 1 2 0 | 3.6002 | 24.71 | 2 | 77.6 | 1.7 | 28.2 | 0.4 |
| 1 2 2 | 3.5737 | 24.90 | 2 | 111.6 | 3.4 | 52.1 | 1.3 |
| 0 1 −4 | 3.4838 | 25.55 | 2 | 159.1 | 6.6 | 16.9 | 0.1 |
| 1 1 4 | 3.4764 | 25.60 | 2 | 203.9 | 10.7 | 21.9 | 0.2 |
| 0 0 5 | 3.4643 | 25.69 | 2 | 327.0 | 27.4 | 46.1 | 1.0 |
| 1 2 −1 | 3.3986 | 26.20 | 2 | 371.1 | 33.9 | 82.5 | 3.0 |
| −1 1 3 | 3.3848 | 26.31 | 2 | 118.1 | 3.4 | 34.3 | 0.5 |
| 1 2 3 | 3.3544 | 26.55 | 2 | 307.5 | 22.6 | 73.0 | 2.3 |
| 1 0 −4 | 3.3283 | 26.76 | 2 | 166.7 | 6.5 | 17.7 | 0.1 |
| 0 2 −2 | 3.3037 | 26.97 | 2 | 147.2 | 5.0 | 15.2 | 0.1 |
| 0 2 4 | 3.2681 | 27.27 | 2 | 170.4 | 6.6 | 17.5 | 0.1 |
| 1 2 −2 | 3.1209 | 28.58 | 2 | 208.8 | 8.9 | 38.5 | 0.6 |
| 1 2 4 | 3.0698 | 29.06 | 2 | 203.0 | 8.1 | 32.0 | 0.4 |
| −1 1 4 | 3.0541 | 29.22 | 2 | 200.1 | 7.8 | 32.7 | 0.4 |
| 1 1 5 | 3.0177 | 29.58 | 2 | 119.9 | 2.7 | 13.0 | 0.1 |
| 0 2 −3 | 2.9537 | 30.23 | 2 | 114.3 | 2.4 | 11.8 | 0.0 |
| 0 1 −5 | 2.9417 | 30.36 | 2 | 113.7 | 2.3 | 12.7 | 0.1 |
| 2 1 0 | 2.6571 | 33.70 | 2 | 272.2 | 10.6 | 46.2 | 0.6 |
| 0 3 2 | 2.6537 | 33.75 | 2 | 218.2 | 6.8 | 41.4 | 0.5 |
| 2 1 1 | 2.6510 | 33.78 | 2 | 118.9 | 2.0 | 13.3 | 0.0 |
| 2 1 −1 | 2.6023 | 34.44 | 2 | 151.6 | 3.1 | 27.2 | 0.2 |
| 0 3 0 | 2.6023 | 34.44 | 2 | 158.5 | 3.4 | 22.4 | 0.1 |
| 0 3 3 | 2.5892 | 34.62 | 2 | 140.2 | 2.7 | 21.4 | 0.1 |
| 1 2 6 | 2.4954 | 35.96 | 2 | 121.2 | 1.8 | 0.3 | 0.0 |
| 0 3 4 | 2.4769 | 36.24 | 2 | 101.4 | 1.3 | 22.4 | 0.1 |
| 0 0 7 | 2.4745 | 36.27 | 2 | 237.8 | 6.9 | 91.4 | 2.0 |
| −1 1 6 | 2.4467 | 36.70 | 2 | 157.5 | 3.0 | 10.8 | 0.0 |
| 2 1 −3 | 2.3590 | 38.12 | 2 | 115.3 | 1.5 | 52.4 | 0.6 |
| 0 3 −2 | 2.3571 | 38.15 | 2 | 164.1 | 2.9 | 35.1 | 0.3 |
| 2 1 4 | 2.3298 | 38.61 | 2 | 159.0 | 2.7 | 40.7 | 0.4 |
| 1 2 −5 | 2.2886 | 39.34 | 2 | 107.2 | 1.2 | 11.1 | 0.0 |
| 0 3 −3 | 2.2025 | 40.94 | 2 | 126.7 | 1.5 | 54.3 | 0.6 |
| −1 1 7 | 2.1981 | 41.03 | 2 | 166.1 | 2.6 | 11.9 | 0.0 |
| 1 −1 6 | 2.1931 | 41.13 | 2 | 278.2 | 7.2 | 22.3 | 0.1 |
| 2 1 5 | 2.1742 | 41.50 | 2 | 124.5 | 1.4 | 53.1 | 0.5 |
| 0 0 8 | 2.1652 | 41.68 | 2 | 208.1 | 3.9 | 108.4 | 2.2 |
| 1 2 −6 | 2.0686 | 43.72 | 2 | 209.0 | 3.5 | 25.5 | 0.1 |
| 2 3 4 | 2.0524 | 44.09 | 2 | 122.9 | 1.2 | 13.8 | 0.0 |
| 2 1 −5 | 2.0481 | 44.19 | 2 | 167.4 | 2.2 | 66.5 | 0.7 |
| 1 4 3 | 2.0396 | 44.38 | 2 | 118.8 | 1.1 | 12.5 | 0.0 |
| 1 2 8 | 2.0339 | 44.51 | 2 | 159.0 | 2.0 | 22.2 | 0.1 |
| 0 3 7 | 2.0224 | 44.78 | 2 | 143.6 | 1.6 | 57.3 | 0.5 |
| −2 2 1 | 1.9370 | 46.87 | 2 | 232.7 | 3.7 | 123.6 | 2.3 |
| 2 −2 0 | 1.9245 | 47.19 | 2 | 248.8 | 4.2 | 123.8 | 2.3 |
| 2 −2 1 | 1.8893 | 48.12 | 2 | 130.3 | 1.1 | 70.7 | 0.7 |
| 2 −2 2 | 1.8351 | 49.64 | 2 | 184.7 | 2.1 | 37.4 | 0.2 |
| 2 4 2 | 1.8332 | 49.69 | 2 | 282.1 | 4.8 | 139.0 | 2.6 |
| 2 4 1 | 1.8265 | 49.89 | 2 | 241.1 | 3.5 | 118.7 | 1.9 |
| 2 4 3 | 1.8195 | 50.09 | 2 | 149.3 | 1.3 | 92.8 | 1.2 |
| −2 2 5 | 1.7698 | 51.60 | 2 | 176.7 | 1.7 | 39.0 | 0.2 |
| 0 3 9 | 1.7351 | 52.71 | 2 | 148.4 | 1.2 | 25.9 | 0.1 |
| 1 2 −8 | 1.7170 | 53.31 | 2 | 162.0 | 1.3 | 78.0 | 0.7 |
| 3 0 −1 | 1.7056 | 53.70 | 2 | 152.7 | 1.2 | 72.9 | 0.6 |
| −1 4 3 | 1.7038 | 53.76 | 2 | 187.0 | 1.8 | 77.8 | 0.7 |
| −2 2 6 | 1.6924 | 54.15 | 2 | 179.7 | 1.6 | 38.0 | 0.2 |
| 1 2 10 | 1.6915 | 54.18 | 2 | 188.3 | 1.8 | 84.5 | 0.8 |
| 3 0 −2 | 1.6830 | 54.48 | 2 | 220.3 | 2.4 | 69.1 | 0.6 |
| −1 4 4 | 1.6786 | 54.63 | 2 | 176.4 | 1.5 | 57.7 | 0.4 |
| 3 3 2 | 1.6532 | 55.54 | 2 | 173.6 | 1.4 | 62.3 | 0.4 |
| 1 5 1 | 1.6443 | 55.87 | 2 | 179.2 | 1.5 | 47.8 | 0.3 |
| 3 3 3 | 1.6357 | 56.19 | 2 | 189.6 | 1.6 | 38.7 | 0.2 |
| 2 4 −3 | 1.6327 | 56.30 | 2 | 172.3 | 1.3 | 36.1 | 0.1 |
| 2 1 −8 | 1.6299 | 56.41 | 2 | 193.3 | 1.7 | 41.1 | 0.2 |
| 0 3 −7 | 1.6277 | 56.49 | 2 | 196.1 | 1.7 | 32.2 | 0.1 |
| 2 4 7 | 1.6082 | 57.24 | 2 | 175.3 | 1.3 | 39.0 | 0.2 |
| 2 1 9 | 1.6066 | 57.30 | 2 | 162.0 | 1.1 | 30.5 | 0.1 |
| 1 2 −9 | 1.5773 | 58.47 | 2 | 190.0 | 1.5 | 83.7 | 0.7 |
| 2 −2 7 | 1.4419 | 64.58 | 2 | 238.2 | 1.9 | 118.4 | 1.3 |
| 2 4 −6 | 1.4118 | 66.13 | 2 | 179.7 | 1.0 | 104.0 | 1.0 |

### Limits

As a test, six supercells were drawn from the harmonic phonons' own distribution of displacements, with zero-point motion. This is the rms force that the harmonic constants miss in them, as a share of the whole, at the first of 100, 300 and 600 K where it passes 40%. The test's supercell is smaller than the phonons', and has harmonic constants of its own. A large share need not shift an element's mean frequency much.

| T (K) | All atoms of S51 | O | Mo | Xe |
| --- | --- | --- | --- | --- |
| 100 | 18% | 17% | 19% | 48% |
| 600 | 45% | 42% | 39% | 89% |

Texture, absorption, anomalous scattering and diffuse scattering are left out. No thermal expansion could be calculated for S51, so its cell is the static one, and a warm sample's lines would shift. With the force constants interpolated between the supercell's own wave vectors, S51 has imaginary modes down to 0.12i THz, which are left out of any sum that meets them. At q = (−3/29, −4/29, 4/29) in the conventional cell's reciprocal axes, interpolation gives 0.12i THz, and a supercell that holds that wave vector gives 0.22 THz. So that mode is an artefact of the interpolation. In S51 45% of the rms force at 600 K isn't harmonic, so its values at that temperature and above are rough. For Xe in S51 48% of the rms force isn't harmonic at 100 K, so that element's motion is rough from there. No separate long-range electric term is added to the phonons, so the splitting of longitudinal from transverse optical modes is missing at Γ and rough near it.

## Local structure and the atoms' vibrations of polymorph S51

The phonons here are calculated in the learned interatomic potential that was used for the structure search.

Total scattering and X-ray absorption fine structure see distances between atoms, blurred by vibration. Neighbours tend to move together, so the blur is less than their separate motions would give. For two atoms joined by the unit vector d, the mean square relative displacement is σ² = d·U₁·d + d·U₂·d − 2⟨(d·u₁)(d·u₂)⟩, where U is an atom's own mean square displacement and the last term is summed over all the phonons with their phases.

### Polymorph S51

The phonons are the learned potential's, from a supercell of 1680 atoms and a mesh of 14×10×4 wave vectors. Distances are those of its static structure, with no thermal expansion.

#### Near contacts

Each row is a set of contacts that symmetry makes equal, in the first shell of its two elements. Two elements are listed if their shortest distance is within 1.25 times the larger of their nearest-neighbour distances. A shell ends at the widest gap in their distances that begins within 1.35 times the shortest. σ² is in Å². The last column is the share of the two atoms' separate motion at 300 K that their moving together removes.

| Pair | Length (Å) | In the primitive cell | σ² at 20 K | σ² at 100 K | σ² at 200 K | σ² at 300 K | σ² at 450 K | σ² at 600 K | Correlation |
| --- | --- | --- | --- | --- | --- | --- | --- | --- | --- |
| Mo–O | 1.670 | 2 | 0.0012 | 0.0012 | 0.0012 | 0.0013 | 0.0013 | 0.0015 | 97% |
| Mo–O | 1.670 | 2 | 0.0012 | 0.0012 | 0.0012 | 0.0013 | 0.0013 | 0.0015 | 97% |
| Mo–O | 1.671 | 2 | 0.0012 | 0.0012 | 0.0012 | 0.0013 | 0.0013 | 0.0015 | 97% |
| Mo–O | 1.733 | 2 | 0.0014 | 0.0014 | 0.0014 | 0.0015 | 0.0016 | 0.0018 | 90% |
| Mo–O | 1.734 | 2 | 0.0014 | 0.0014 | 0.0014 | 0.0015 | 0.0016 | 0.0018 | 90% |
| Mo–O | 1.734 | 2 | 0.0014 | 0.0014 | 0.0014 | 0.0015 | 0.0016 | 0.0019 | 90% |
| Mo–O | 1.940 | 2 | 0.0021 | 0.0022 | 0.0024 | 0.0027 | 0.0035 | 0.0043 | 78% |
| Mo–O | 1.942 | 2 | 0.0021 | 0.0022 | 0.0024 | 0.0028 | 0.0035 | 0.0043 | 78% |
| Mo–O | 1.942 | 2 | 0.0021 | 0.0022 | 0.0024 | 0.0028 | 0.0035 | 0.0043 | 79% |
| Mo–O | 1.942 | 2 | 0.0021 | 0.0022 | 0.0024 | 0.0028 | 0.0035 | 0.0043 | 78% |
| Mo–O | 1.943 | 2 | 0.0021 | 0.0022 | 0.0024 | 0.0028 | 0.0035 | 0.0043 | 77% |
| Mo–O | 1.944 | 2 | 0.0021 | 0.0022 | 0.0024 | 0.0028 | 0.0035 | 0.0043 | 78% |
| Xe–O | 3.415 | 2 | 0.0084 | 0.0195 | 0.0361 | 0.0531 | 0.0790 | 0.1050 | 43% |
| Xe–O | 3.495 | 2 | 0.0103 | 0.0308 | 0.0590 | 0.0876 | 0.1307 | 0.1739 | 34% |
| Xe–O | 3.502 | 2 | 0.0099 | 0.0267 | 0.0503 | 0.0745 | 0.1110 | 0.1477 | 35% |
| Xe–O | 3.513 | 2 | 0.0092 | 0.0276 | 0.0528 | 0.0784 | 0.1170 | 0.1557 | 31% |
| Xe–O | 3.643 | 2 | 0.0133 | 0.0437 | 0.0846 | 0.1260 | 0.1883 | 0.2508 | 23% |
| Xe–O | 3.795 | 2 | 0.0184 | 0.0685 | 0.1341 | 0.2003 | 0.2997 | 0.3993 | 14% |
| Xe–O | 3.835 | 2 | 0.0137 | 0.0470 | 0.0913 | 0.1360 | 0.2034 | 0.2709 | 12% |
| Xe–O | 4.100 | 2 | 0.0211 | 0.0802 | 0.1574 | 0.2351 | 0.3520 | 0.4689 | 4% |
| Xe–Xe | 4.129 | 2 | 0.0082 | 0.0281 | 0.0554 | 0.0828 | 0.1240 | 0.1653 | 70% |
| Xe–Xe | 4.156 | 2 | 0.0086 | 0.0301 | 0.0593 | 0.0887 | 0.1329 | 0.1771 | 57% |
| Xe–Xe | 4.157 | 2 | 0.0082 | 0.0281 | 0.0553 | 0.0828 | 0.1240 | 0.1652 | 61% |
| Xe–Xe | 4.233 | 2 | 0.0101 | 0.0369 | 0.0730 | 0.1092 | 0.1636 | 0.2180 | 64% |
| Xe–Xe | 4.278 | 2 | 0.0124 | 0.0483 | 0.0957 | 0.1434 | 0.2149 | 0.2864 | 62% |
| Xe–Xe | 4.291 | 1 | 0.0123 | 0.0479 | 0.0950 | 0.1422 | 0.2131 | 0.2840 | 59% |
| Xe–Xe | 4.336 | 2 | 0.0130 | 0.0515 | 0.1020 | 0.1528 | 0.2290 | 0.3053 | 48% |
| Xe–Xe | 4.406 | 2 | 0.0164 | 0.0683 | 0.1357 | 0.2033 | 0.3048 | 0.4063 | 36% |
| Xe–Xe | 4.417 | 2 | 0.0145 | 0.0589 | 0.1170 | 0.1752 | 0.2626 | 0.3501 | 46% |
| Xe–Xe | 4.574 | 2 | 0.0250 | 0.1110 | 0.2210 | 0.3313 | 0.4968 | 0.6623 | 38% |
| Xe–Xe | 4.775 | 1 | 0.0249 | 0.1107 | 0.2204 | 0.3304 | 0.4955 | 0.6605 | −9% |
| Xe–Xe | 4.852 | 2 | 0.0216 | 0.0946 | 0.1883 | 0.2822 | 0.4231 | 0.5641 | −14% |
| Xe–Xe | 5.067 | 1 | 0.0556 | 0.2639 | 0.5269 | 0.7901 | 1.1850 | 1.5799 | −32% |

Where a shell is narrow, a measurement sees its thermal σ² and the static variance of its lengths added together. By kind, and split at any gap of over 0.2 Å, these are:

| Pair | Contacts in the primitive cell | Mean length (Å) | Static variance (Å²) | Thermal σ² at 20 K (Å²) | At 300 K | Range of lengths (Å) | Range of σ² at 300 K |
| --- | --- | --- | --- | --- | --- | --- | --- |
| Mo–O from 1.67 Å | 12 | 1.702 | 0.0010 | 0.0013 | 0.0014 | 1.670 to 1.734 | 0.0013 to 0.0015 |
| Mo–O from 1.94 Å | 12 | 1.942 | 0.0000 | 0.0021 | 0.0028 | 1.940 to 1.944 | 0.0027 to 0.0028 |
| Xe–O from 3.42 Å | 14 | 3.600 | 0.0225 | 0.0119 | 0.1080 | 3.415 to 3.835 | 0.0531 to 0.2003 |
| Xe–O from 4.10 Å | 2 | 4.100 | 0.0000 | 0.0211 | 0.2351 | 4.100 to 4.100 | 0.2351 to 0.2351 |
| Xe–Xe from 4.13 Å | 19 | 4.298 | 0.0186 | 0.0129 | 0.1516 | 4.129 to 4.574 | 0.0828 to 0.3313 |
| Xe–Xe from 4.78 Å | 3 | 4.826 | 0.0013 | 0.0227 | 0.2983 | 4.775 to 4.852 | 0.2822 to 0.3304 |
| Xe–Xe from 5.07 Å | 1 | 5.067 | 0.0000 | 0.0556 | 0.7901 | 5.067 to 5.067 | 0.7901 to 0.7901 |

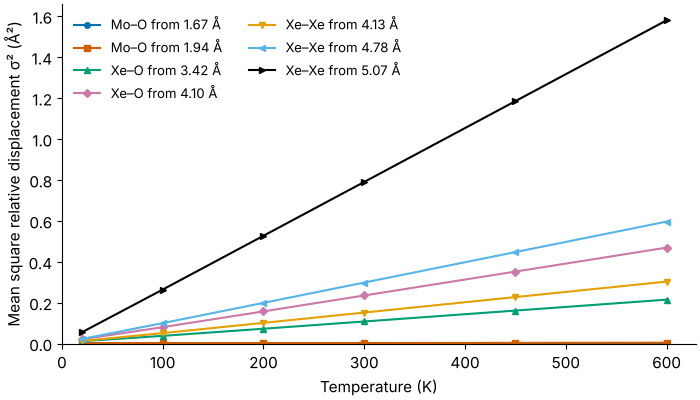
The mean σ² of each kind of near contact in S51. A stiff bond has a small value that rises slowly.

#### Pair distribution

Every pair within 13.5 Å adds a Gaussian of variance σ² at its distance. With ρᵢⱼ(r) the pairs of two elements per Å and per atom, each counted from both of its atoms, ρ the atoms per Å³ and w an element's weight, G(r) = Σ wᵢ·wⱼ·ρᵢⱼ(r)/(⟨w⟩²·r) − 4πr·ρ. Here ρ = 1/24.335. For X-rays w is taken as the atomic number, and for neutrons it is the natural element's scattering length in pymatgen's table. At 300 K, in 1/Å²:

| r (Å) | X-rays | neutrons |
| --- | --- | --- |
| 1.20 | −0.62 | −0.62 |
| 1.30 | −0.67 | −0.67 |
| 1.40 | −0.72 | −0.72 |
| 1.50 | −0.77 | −0.77 |
| 1.60 | −0.59 | −0.37 |
| 1.70 | 1.18 | 3.20 |
| 1.80 | −0.57 | −0.23 |
| 1.90 | 0.37 | 1.69 |
| 2.00 | −0.06 | 0.90 |
| 2.10 | −0.89 | −0.69 |
| 2.20 | −0.37 | 0.39 |
| 2.30 | −0.48 | 0.22 |
| 2.40 | −0.90 | −0.42 |
| 2.50 | −1.09 | −0.03 |
| 2.60 | −1.01 | 1.55 |
| 2.70 | −0.93 | 2.71 |
| 2.80 | −0.98 | 2.57 |
| 2.90 | −1.15 | 1.25 |
| 3.00 | −1.33 | −0.16 |
| 3.10 | −1.41 | −0.90 |
| 3.20 | −1.41 | −1.18 |
| 3.30 | −1.04 | −1.05 |
| 3.40 | 0.63 | −0.12 |
| 3.50 | 0.43 | 0.18 |
| 3.60 | 0.32 | 0.57 |
| 3.70 | 1.41 | 1.13 |
| 3.80 | 0.13 | 0.29 |
| 3.90 | 1.91 | 2.07 |
| 4.00 | 2.44 | 3.17 |
| 4.10 | 1.68 | 2.28 |
| 4.20 | 1.27 | 1.14 |
| 4.30 | 1.36 | 1.27 |
| 4.40 | 1.01 | 0.91 |
| 4.50 | 0.54 | 0.52 |
| 4.60 | 1.11 | 1.76 |
| 4.70 | 1.63 | 2.67 |
| 4.80 | 0.95 | 2.09 |
| 4.90 | 0.10 | 0.98 |
| 5.00 | −0.55 | −0.05 |
| 5.10 | −0.94 | −0.60 |
| 5.20 | −0.97 | −0.64 |
| 5.30 | 0.07 | 0.32 |
| 5.40 | 0.98 | 1.24 |
| 5.50 | −0.01 | 0.97 |
| 5.60 | −0.16 | 0.86 |
| 5.70 | −0.02 | 0.62 |
| 5.80 | −0.88 | 0.34 |
| 5.90 | −1.36 | 0.23 |
| 6.00 | −1.32 | 0.29 |
| 6.10 | −1.04 | 0.51 |
| 6.20 | −0.30 | 0.68 |
| 6.30 | −0.49 | 0.39 |
| 6.40 | −1.04 | −0.17 |
| 6.50 | −0.93 | −0.36 |
| 6.60 | −0.64 | −0.26 |
| 6.70 | −0.57 | −0.56 |
| 6.80 | −0.55 | −0.99 |
| 6.90 | −0.04 | −0.58 |
| 7.00 | 0.85 | 0.80 |
| 7.10 | 0.82 | 1.53 |
| 7.20 | 0.32 | 1.37 |
| 7.30 | 0.42 | 1.06 |
| 7.40 | 0.34 | 0.40 |
| 7.50 | −0.24 | −0.46 |
| 7.60 | 0.08 | −0.25 |
| 7.70 | 0.92 | 0.71 |
| 7.80 | 1.15 | 1.06 |
| 7.90 | 1.00 | 0.77 |
| 8.00 | 0.25 | −0.04 |

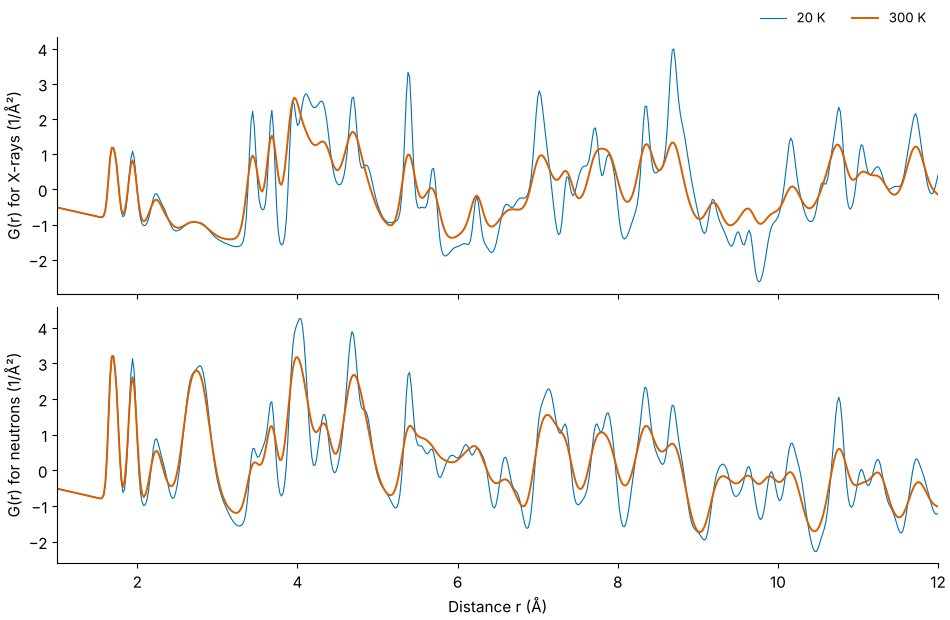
The reduced pair distribution function of S51 at 20 and 300 K, weighted for X-rays and for neutrons. The peaks' widths come from harmonic vibration alone, with no instrument's blur.

#### Kinetic energies and isotopes

An atom's kinetic energy K is half of its share of every mode's energy, and its mean force constant is its mass times its mean square angular frequency. K exceeds the classical 3kT/2 by an amount that, when hot, goes as the force constant over the mass, so among one element's sites the stiffest draws the heavy isotopes most. Modes too soft to count elsewhere are given their classical energy here. For a nominal isotope one unit heavier than the element's mean mass m, whether or not it has one, ln β = (K/kT − 3/2)/(m + 1), to first order in the mass. For the first site below at 300 K that is (57.722/25.852 − 1.5)/(16.00 + 1) = 43.11×10⁻³. Between two phases at equilibrium the difference of their 1000 ln β is the vibrational part of the fractionation, per thousand. In the heaviest elements the nucleus's size matters more.

| Element | Atoms | Nearest neighbour (Å) | K at 20 K (meV) | K at 300 K | K at 600 K | Force constant (N/m) | 1000 ln β at 300 K | At 600 K |
| --- | --- | --- | --- | --- | --- | --- | --- | --- |
| O | 2 | 1.670 | 40.707 | 57.722 | 88.868 | 311 | 43.11 | 12.87 |
| O | 2 | 1.671 | 40.498 | 57.630 | 88.813 | 309 | 42.90 | 12.81 |
| O | 2 | 1.734 | 43.307 | 57.526 | 88.403 | 293 | 42.66 | 12.34 |
| O | 2 | 1.734 | 43.294 | 57.501 | 88.383 | 293 | 42.61 | 12.32 |
| O | 2 | 1.940 | 42.916 | 55.403 | 86.734 | 242 | 37.83 | 10.44 |
| O | 2 | 1.942 | 43.258 | 55.591 | 86.836 | 245 | 38.26 | 10.56 |
| O | 2 | 1.670 | 40.708 | 57.746 | 88.886 | 311 | 43.16 | 12.89 |
| O | 2 | 1.733 | 43.514 | 57.649 | 88.477 | 295 | 42.94 | 12.43 |
| O | 2 | 1.943 | 43.101 | 55.482 | 86.772 | 243 | 38.01 | 10.49 |
| Mo | 2 | 1.670 | 26.226 | 47.478 | 82.470 | 789 | 3.47 | 0.98 |
| Mo | 2 | 1.671 | 26.219 | 47.503 | 82.486 | 792 | 3.48 | 0.98 |
| Mo | 2 | 1.670 | 26.266 | 47.502 | 82.485 | 791 | 3.48 | 0.98 |
| Xe | 2 | 3.415 | 3.849 | 38.877 | 77.606 | 10 | 0.03 | 0.01 |
| Xe | 2 | 3.513 | 3.331 | 38.833 | 77.583 | 6 | 0.02 | 0.00 |
| Xe | 2 | 4.129 | 3.367 | 38.835 | 77.585 | 6 | 0.02 | 0.00 |

### Limits

As a test, six supercells were drawn from the harmonic phonons' own distribution of displacements, with zero-point motion. This is the rms force that the harmonic constants miss in them, as a share of the whole, at the first of 100, 300 and 600 K where it passes 40%. The test's supercell is smaller than the phonons', and has harmonic constants of its own. A large share need not shift an element's mean frequency much.

| T (K) | All atoms of S51 | O | Mo | Xe |
| --- | --- | --- | --- | --- |
| 100 | 18% | 17% | 19% | 48% |
| 600 | 45% | 42% | 39% | 89% |

The motion is harmonic, so the peaks are symmetric. These values have no error bar of their own. With the force constants interpolated between the supercell's own wave vectors, S51 has imaginary modes down to 0.12i THz, which are left out of any sum that meets them. At q = (−3/29, −4/29, 4/29) in the conventional cell's reciprocal axes, interpolation gives 0.12i THz, and a supercell that holds that wave vector gives 0.22 THz. So that mode is an artefact of the interpolation. In S51 45% of the rms force at 600 K isn't harmonic, so its values at that temperature and above are rough. For Xe in S51 48% of the rms force isn't harmonic at 100 K, so that element's motion is rough from there. No separate long-range electric term is added to the phonons, so the splitting of longitudinal from transverse optical modes is missing at Γ and rough near it. The list of Mo–O contacts stops at a gap after 1.944 Å. The next, at 2.217 Å, is still a close one, so the count doesn't give the coordination number. The Xe–O shell has no clear end, as the next distance after 4.100 Å is 4.424 Å. The Xe–Xe shell has no clear end, as the next distance after 5.067 Å is 5.384 Å. A shell ends at the widest gap in its distances that begins within 1.35 times the shortest. For loose contacts a small change of structure can move that end far, so their counts and means can't be compared between polymorphs. The Xe–O contacts stop at 4.100 Å, and the next is at 4.424 Å. The Xe–Xe contacts stop at 5.067 Å, and the next is at 5.384 Å.

## Optical properties of MoXeO3 in polymorph S51

It is one ordered structure, in space group P-1.

#### Set-up

The cell has 30 atoms, and these vectors in Å, which fix the axes x, y and z and all fractional coordinates: a₁ = (5.3322, 0.0306, 0.0061); a₂ = (2.1811, 8.0049, 0.0059); a₃ = (0.8242, 3.7930, 17.3243). The ground state is that of r²SCAN+rVV10 in VASP, at 600 eV on a 4×2×1 mesh, with 240 valence electrons.

```
       N       E                     dE             d eps       ncg     rms          rms(c)
DAV:   1    -0.453936504352E+03   -0.45394E+03   -0.65860E+00  2600   0.158E+01    0.572E+00
DAV:   2    -0.453515721265E+03    0.42078E+00   -0.32358E+00  3016   0.163E+01    0.491E+00
DAV:   3    -0.453186578287E+03    0.32914E+00   -0.51737E-01  2952   0.636E+00    0.108E+00
DAV:   4    -0.453195856257E+03   -0.92780E-02   -0.14217E-01  2656   0.163E+00    0.412E-01
DAV:   5    -0.453196740586E+03   -0.88433E-03   -0.69433E-03  2824   0.521E-01    0.220E-01
DAV:   6    -0.453196815267E+03   -0.74682E-04   -0.11170E-03  2720   0.219E-01    0.840E-02
DAV:   7    -0.453196881446E+03   -0.66178E-04   -0.37675E-04  2736   0.128E-01    0.325E-02
DAV:   8    -0.453196905465E+03   -0.24020E-04   -0.33637E-05  1768   0.510E-02    0.185E-02
DAV:   9    -0.453196918637E+03   -0.13172E-04   -0.18024E-05  1352   0.310E-02    0.798E-03
DAV:  10    -0.453196923771E+03   -0.51337E-05   -0.12384E-05  1200   0.191E-02
   1 F= -.45319692E+03 E0= -.45319692E+03  d E =-.475035E-12
```

Its density was then held while many empty bands were found on other meshes. ε₂ is the sum of the squared dipoles of all the vertical transitions at each energy, integrated by tetrahedra, and ε₁ follows from it by the Kramers–Kronig relation. This treats electrons and holes as independent, so it has no excitons, no local fields and no transitions that need a phonon. These are the optical run's main settings.

```
ENCUT = 600
NBANDS = 332
ISMEAR = -5
SIGMA = 0.03
METAGGA = R2SCAN
LUSE_VDW = True
BPARAM = 11.95
CPARAM = 0.0093
ICHARG = 11
LOPTICS = True
OMEGAMAX = 120
NEDOS = 12001
CSHIFT = 1e-06
```

#### Convergence

On the 4×3×1 mesh VASP's real part begins with the static tensor:

```
  frequency dependent      REAL DIELECTRIC FUNCTION (independent particle, no local field effects) density-density
     E(ev)        X           Y           Z          XY          YZ          ZX
    0.000000    3.700265    3.692567    3.655544   -0.122670   -0.170590    0.189117
```

On the 6×4×2 mesh VASP's real part begins with the static tensor:

```
  frequency dependent      REAL DIELECTRIC FUNCTION (independent particle, no local field effects) density-density
     E(ev)        X           Y           Z          XY          YZ          ZX
    0.000000    3.699539    3.695068    3.649821   -0.121907   -0.172634    0.187111
```

| Mesh | Distinct points | Bands | Complete to (eV) | Least direct gap (eV) | ε₁(0) along x | Along y | Along z | Mean |
| --- | --- | --- | --- | --- | --- | --- | --- | --- |
| 4×3×1 | 7 | 336 | 25.78 | 1.507 | 3.700 | 3.693 | 3.656 | 3.683 |
| 6×4×2 | 28 | 336 | 25.64 | 1.507 | 3.700 | 3.695 | 3.650 | 3.681 |

A run is complete up to its top band's lowest level, measured from the valence top. VASP rounds the number of bands up to suit its processors, so two meshes can have unlike numbers. The finer mesh is the one used from here on. As a check, the static limit was also summed directly from the dipoles at the mesh's points, as ε = 1 + (8π e²/V) Σ w r²/ΔE, where r² is the squared dipole as a mean over x, y and z, with e² = 14.400 eV Å, V = 738.20 Å³ and w each point's weight with its spins. That gives 3.685, against 3.681 from VASP. Up to 23 eV, where both runs are complete, this sum is 3.610 on the coarser mesh and 3.609 on the finer. The table shows how this sum and the oscillator strengths build up with the transitions' energy.

| Up to (eV) | ε₁(0) so far | Electrons' worth of strength |
| --- | --- | --- |
| 2 | 1.001 | 0.00 |
| 3 | 1.012 | 0.04 |
| 4 | 1.244 | 1.72 |
| 5 | 1.726 | 7.01 |
| 6 | 2.031 | 11.77 |
| 7 | 2.205 | 15.64 |
| 8 | 2.380 | 20.94 |
| 9 | 2.625 | 30.44 |
| 10 | 2.851 | 41.31 |
| 12 | 3.197 | 63.42 |
| 14 | 3.345 | 76.73 |
| 16 | 3.436 | 87.49 |
| 18 | 3.499 | 97.17 |
| 20 | 3.546 | 106.30 |
| 22 | 3.593 | 117.41 |
| 24 | 3.621 | 125.38 |
| 26 | 3.643 | 132.43 |
| 28 | 3.655 | 137.09 |
| 30 | 3.660 | 139.48 |
| all | 3.685 | 162.54 |

A complete set of bands would give about the cell's 240 electrons, so 77 are missing, all in transitions above 25.64 eV. One electron's strength at the energy ΔE adds (4π e² ħ²/mV)/ΔE² = 1.87 eV²/ΔE² to the static permittivity. So the permittivity here is too low, by at most 77 × 1.87/25.64² = 0.22, and by less as far as those transitions lie higher.

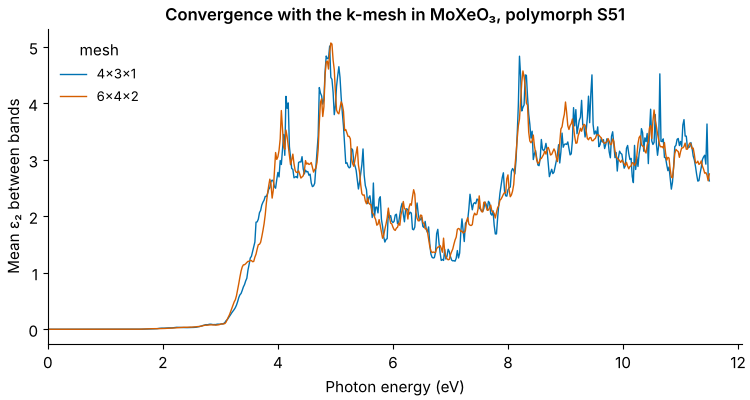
The mean ε₂ of transitions between bands on each k-mesh, as calculated, with no shift and no further smoothing.

#### The gap

The band edges were sought on the finer mesh and in a further run at the held density, at Γ and at the band edges' own points. These are VASP's levels in eV round the gap, where the edges and the least direct gap lie.

```
 k-point     1 :       0.0000    0.0000    0.0000
  band No.  band energies     occupation
    119      -1.6409      2.00000
    120      -1.5384      2.00000
    121      -0.0317      0.00000
    122      -0.0230      0.00000
```

So r²SCAN+rVV10 has the valence top at Γ and the conduction bottom at Γ, and its gap is -0.0317 − (-1.5384) = 1.507 eV. The least direct gap is 1.507 eV, at Γ.

A semilocal functional tends to make gaps too narrow, so the levels were calculated again in the hybrid HSE06. A gap needs fewer k-points than a spectrum does. It was run at 500 eV on a 3×2×1 mesh, with the band edges' own points added at no weight where the mesh lacks them. r²SCAN was run first with the same settings and no rVV10, to give the starting orbitals and a gap to compare with.

```
 k-point     1 :       0.0000    0.0000    0.0000
  band No.  band energies     occupation
    119      -1.6323      2.00000
    120      -1.5308      2.00000
    121      -0.0284      0.00000
    122      -0.0194      0.00000
```

Its gap is -0.0284 − (-1.5308) = 1.502 eV, and its least direct gap among these few points 1.502 eV. The hybrid then took these settings and cycles.

```
ENCUT = 500
NBANDS = 140
GGA = PE
LHFCALC = True
HFSCREEN = 0.20787
PRECFOCK = Fast
```

```
       N       E                     dE             d eps       ncg     rms          rms(c)
DAV:   1    -0.251541180732E+03   -0.25154E+03   -0.58696E+00  1488   0.125E+01    0.540E+00
DAV:   2    -0.251553989405E+03   -0.12809E-01   -0.24248E-01  1736   0.367E+00    0.394E+00
DAV:   3    -0.251527153859E+03    0.26836E-01   -0.46793E-02  1712   0.121E+00    0.296E+00
DAV:   4    -0.251521220274E+03    0.59336E-02   -0.14170E-02  1684   0.633E-01    0.221E+00
DAV:   5    -0.251517376093E+03    0.38442E-02   -0.58604E-03  1364   0.427E-01    0.163E+00
DAV:   6    -0.251516125856E+03    0.12502E-02   -0.24931E-03   976   0.260E-01    0.120E+00
DAV:   7    -0.251515573288E+03    0.55257E-03   -0.80105E-04   692   0.162E-01    0.891E-01
DAV:   8    -0.251515329996E+03    0.24329E-03   -0.58830E-04   596   0.105E-01
   1 F= -.25151533E+03 E0= -.25151533E+03  d E =-.223962E-61
```

These are its levels at every point that was run.

```
 k-point     1 :       0.0000    0.0000    0.0000
  band No.  band energies     occupation
    119      -2.1163      2.00000
    120      -2.0141      2.00000
    121       0.2322      0.00000
    122       0.2396      0.00000
 k-point     2 :       0.3333    0.0000    0.0000
  band No.  band energies     occupation
    119      -2.0807      2.00000
    120      -2.0680      2.00000
    121       1.1438      0.00000
    122       1.1536      0.00000
 k-point     3 :       0.0000    0.5000    0.0000
  band No.  band energies     occupation
    119      -2.1097      2.00000
    120      -2.1090      2.00000
    121       0.9443      0.00000
    122       0.9544      0.00000
 k-point     4 :       0.3333    0.5000    0.0000
  band No.  band energies     occupation
    119      -2.1255      2.00000
    120      -2.1151      2.00000
    121       0.7417      0.00000
    122       0.9643      0.00000
```

The valence top lies at Γ and the conduction bottom at Γ, so the gap is 0.2322 − (-2.0141) = 2.246 eV. Among these points the least direct gap is 2.246 eV, at Γ. At the same settings the hybrid thus changes the gap by +0.744 eV. Those settings, with no rVV10, a lower cutoff and fewer points, take the gap from r²SCAN+rVV10's 1.507 to 1.502 eV, which no error bar here covers. Against the gap of the spectrum's own bands, HSE06's lies 2.2463 − 1.5067 = 0.7396 eV higher. Moving all their empty levels up by that puts their least direct gap at 1.507 + 0.740 = 2.25 eV.

For an error bar both were run again on a 2×2×1 mesh. First r²SCAN, then HSE06:

```
 k-point     1 :       0.0000    0.0000    0.0000
  band No.  band energies     occupation
    119      -1.6324      2.00000
    120      -1.5306      2.00000
    121      -0.0260      0.00000
    122      -0.0170      0.00000
```

```
 k-point     1 :       0.0000    0.0000    0.0000
  band No.  band energies     occupation
    119      -2.1165      2.00000
    120      -2.0142      2.00000
    121       0.2426      0.00000
    122       0.2494      0.00000
```

Here the gaps are -0.0260 − (-1.5306) = 1.505 eV and 0.2426 − (-2.0142) = 2.257 eV, so the hybrid's change is +0.752 eV. HSE06's gaps on the two meshes differ by |2.2463 − 2.2568| = 0.0105 eV.

Heavy atoms' orbitals make up part of the band edges, so r²SCAN was also run with spinors and spin–orbit coupling, self-consistently on a 3×2×1 mesh with the band edges' own points added. Without the coupling it gave edges that are already printed above. These are the edges with it, where each level holds one electron.

```
 k-point     1 :       0.0000    0.0000    0.0000
  band No.  band energies     occupation
    237      -1.2966      1.00000
    238      -1.2965      1.00000
    239      -1.1763      1.00000
    240      -1.1762      1.00000
    241      -0.0249      0.00000
    242      -0.0249      0.00000
    243      -0.0154      0.00000
    244      -0.0154      0.00000
```

The gap goes from -0.0284 − (-1.5308) = 1.502 eV to -0.0249 − (-1.1762) = 1.151 eV, a change of -0.351 eV. Added to HSE06's gap, that gives 1.90 eV. The spectrum below leaves the coupling out.

#### Which transitions are allowed

A transition's oscillator strength along an axis is f = ΔE |r|² / (ħ²/2m), with r the dipole between its two states, read from VASP's file WAVEDER. It is added up over degenerate levels, for one spin. ħ²/2m is 3.810 eV Å². Here and below, physical constants are CODATA's. V1 is the highest filled band and C1 the lowest empty one. Here a transition counts as allowed if f reaches 0.05 along some axis, as forbidden if it stays under 0.001, and as weak in between. These are the lowest at the points of the further run, among those from at most the 11 highest filled bands to at most the 7 lowest empty ones, with r²SCAN+rVV10's own energies.

At Γ:

| ΔE (eV) | From | To | r² along x, y, z (Å²) | f along x | f along y | f along z | Kind |
| --- | --- | --- | --- | --- | --- | --- | --- |
| 1.507 | V1 (Xe p 99%) | C1 (Mo d 70% and O p 27%) | 0.0001, 0.0002, 0.0083 | 0.0001 | 0.0001 | 0.0033 | weak |
| 1.515 | V1 (Xe p 99%) | C2 (Mo d 65% and O p 31%) | 0.0000, 0.0000, 0.0000 | 0.0000 | 0.0000 | 0.0000 | forbidden |
| 1.609 | V2 (Xe p 99%) | C1 (Mo d 70% and O p 27%) | 0.0000, 0.0000, 0.0000 | 0.0000 | 0.0000 | 0.0000 | forbidden |
| 1.618 | V2 (Xe p 99%) | C2 (Mo d 65% and O p 31%) | 0.0002, 0.0005, 0.0101 | 0.0001 | 0.0002 | 0.0043 | weak |
| 1.658 | V3 (Xe p 99%) | C1 (Mo d 70% and O p 27%) | 0.0037, 0.0038, 0.0001 | 0.0016 | 0.0016 | 0.0001 | weak |
| 1.666 | V4 (Xe p 99%) | C1 (Mo d 70% and O p 27%) | 0.0009, 0.0008, 0.0010 | 0.0004 | 0.0003 | 0.0004 | forbidden |
| 1.667 | V3 (Xe p 99%) | C2 (Mo d 65% and O p 31%) | 0.0000, 0.0000, 0.0000 | 0.0000 | 0.0000 | 0.0000 | forbidden |
| 1.675 | V4 (Xe p 99%) | C2 (Mo d 65% and O p 31%) | 0.0000, 0.0000, 0.0000 | 0.0000 | 0.0000 | 0.0000 | forbidden |
| 1.752 | V5 (Xe p 98%) | C1 (Mo d 70% and O p 27%) | 0.0000, 0.0000, 0.0000 | 0.0000 | 0.0000 | 0.0000 | forbidden |
| 1.760 | V5 (Xe p 98%) | C2 (Mo d 65% and O p 31%) | 0.0006, 0.0010, 0.0022 | 0.0003 | 0.0005 | 0.0010 | weak |
| 1.790 | V6 (Xe p 98%) | C1 (Mo d 70% and O p 27%) | 0.0000, 0.0000, 0.0000 | 0.0000 | 0.0000 | 0.0000 | forbidden |
| 1.799 | V6 (Xe p 98%) | C2 (Mo d 65% and O p 31%) | 0.0009, 0.0002, 0.0017 | 0.0004 | 0.0001 | 0.0008 | forbidden |

The lowest transition, at Γ, goes from Xe p 99% to Mo d 70% and O p 27%. It is weak, with f = 0.003 along z. None of the transitions listed is allowed.

#### The spectrum

These are rows of VASP's imaginary part, every 0.1 eV and then every 0.5, on the 6×4×2 mesh, from just under the gap, before any shift.

```
  frequency dependent IMAGINARY DIELECTRIC FUNCTION (independent particle, no local field effects) density-density
     E(ev)      X         Y         Z        XY        YZ        ZX
    1.300000    0.000000    0.000000    0.000000    0.000000    0.000000    0.000000
    1.400000    0.000000    0.000000    0.000000    0.000000    0.000000    0.000000
    1.500000    0.000000    0.000000    0.000000    0.000000    0.000000    0.000000
    1.600000    0.000661    0.000550    0.003538    0.000312    0.000723    0.000479
    1.700000    0.002485    0.002773    0.011579    0.001308    0.001585    0.001110
    1.800000    0.005884    0.006666    0.016881    0.003387    0.001305    0.001010
    1.900000    0.008290    0.007871    0.015645    0.004386    0.000837    0.000835
    2.000000    0.010329    0.010338    0.018804    0.005451    0.001324    0.001698
    2.100000    0.015056    0.015104    0.023166    0.007251    0.000301    0.000950
    2.200000    0.020010    0.020925    0.029510    0.008130   -0.000007    0.000482
    2.300000    0.022918    0.024060    0.035055    0.008846    0.000319    0.001208
    2.400000    0.024824    0.028764    0.051202    0.007690   -0.000355    0.000939
    2.500000    0.024943    0.027864    0.059256    0.005133   -0.002947    0.000734
    2.600000    0.030893    0.031897    0.078874    0.004845   -0.006945    0.004020
    2.700000    0.035710    0.039544    0.113577    0.009657   -0.011666   -0.001654
    2.800000    0.043917    0.047213    0.135308    0.008164   -0.015003    0.009756
    2.900000    0.045939    0.043346    0.138664    0.012021   -0.009968    0.012336
    3.000000    0.057083    0.053059    0.157494    0.009384   -0.020490    0.018984
    3.100000    0.096590    0.106256    0.179455    0.036444   -0.018772    0.024557
    3.200000    0.393478    0.451565    0.242710    0.270770    0.001778    0.017267
    3.300000    0.855035    0.947590    0.292035    0.576141    0.016117   -0.013523
    3.400000    1.412976    1.622880    0.407145    1.028611    0.004397   -0.024115
    3.500000    1.384343    1.645935    0.588122    0.823937   -0.005499    0.017031
    3.600000    1.422850    1.680162    0.735848    0.604857   -0.056464    0.060636
    3.700000    1.859443    2.018004    0.695298    0.389418   -0.064989    0.094780
    3.800000    3.087342    2.858805    0.778563    0.232366   -0.061913    0.149519
    3.900000    2.991400    3.143675    0.768900    0.058538   -0.192598    0.106465
    4.000000    4.063637    4.047285    1.030590   -0.715014   -0.362214    0.258764
    4.100000    4.271743    4.356283    1.052178   -0.624182   -0.174568    0.264841
    4.200000    4.233350    3.583479    1.288338   -0.363468   -0.327222    0.427384
    4.300000    3.530705    3.626444    1.242336   -0.184037   -0.301133    0.330312
    4.400000    3.182571    3.475394    1.372621   -0.062508   -0.278136    0.300174
    4.500000    3.740650    3.584056    1.442279   -0.350274   -0.227865    0.231981
    4.600000    3.430668    3.196889    1.694050   -0.621363   -0.054965    0.109050
    4.700000    3.962730    3.160944    2.333985   -0.941538   -0.326934    0.230328
    4.800000    4.251716    4.181241    3.286215   -2.409587   -1.398087    1.482579
    4.900000    5.197734    5.144848    4.331707   -2.504001   -2.288334    2.614220
    5.000000    4.169197    3.865971    4.450668   -1.816355   -1.757034    1.857946
    5.100000    4.316530    4.111501    3.705515   -2.584734   -2.013305    2.071173
    5.200000    3.603897    3.491037    3.284976   -1.502742   -1.000873    1.422169
    5.300000    2.996457    2.844693    3.039971   -0.522428   -0.527620    0.737293
    5.400000    3.187207    2.795748    2.675690   -0.461547   -0.970543    1.132176
    5.500000    2.423744    2.383920    2.462471   -0.108406   -0.655018    0.541539
    5.600000    2.004946    2.095280    2.528478    0.313263   -0.767114    0.522850
    5.700000    1.595917    1.710379    2.567875    0.259716   -0.304279    0.298860
    5.800000    1.555382    1.619327    1.980947    0.279037   -0.008032    0.150189
    5.900000    1.689176    1.734492    2.516701    0.102715    0.109404    0.035456
    6.000000    1.399183    1.541908    2.474021    0.041122    0.065613    0.028310
    6.100000    1.634293    1.670314    2.448151    0.326578    0.160048   -0.067615
    6.200000    1.646506    1.667069    3.078524    0.576905   -0.026313    0.231869
    6.300000    1.527741    1.389660    3.768587    0.546272   -0.179616    0.049486
    6.400000    1.335091    1.339992    3.553119    0.389512   -0.095807   -0.116606
    6.500000    1.262356    1.372067    3.477968    0.258811    0.147886   -0.088721
    6.600000    0.985627    1.189008    3.083607    0.131755    0.113027   -0.089048
    6.700000    0.845453    0.912024    2.339890    0.069455    0.002324   -0.139127
    6.800000    0.997598    1.065703    2.363552   -0.089684    0.120976   -0.100671
    6.900000    1.049502    1.027248    2.034613   -0.137565    0.134082   -0.051780
    7.000000    1.088366    1.109497    1.807036   -0.112802   -0.000408    0.071337
    7.100000    1.252396    1.267253    2.267255   -0.424458    0.045930   -0.201047
    7.200000    1.551142    1.406285    2.226457   -0.346008    0.123364   -0.199574
    7.300000    1.717742    1.714970    2.547810   -0.267683    0.403260   -0.190908
    7.400000    1.866192    2.042442    2.292806   -0.732267    0.099426   -0.144825
    7.500000    2.365699    2.045750    2.849319   -0.301482    0.160573   -0.154681
    7.600000    2.078955    2.154687    2.575995   -0.387850    0.164577   -0.261858
    7.700000    1.879114    1.896174    2.744623   -0.170997    0.233000   -0.313987
    7.800000    1.965685    1.781282    2.455232   -0.199643    0.294313   -0.156790
    7.900000    2.361257    2.245086    2.229435   -0.079470    0.114080   -0.174347
    8.000000    3.377903    3.413720    2.034796    1.247495    0.090223   -0.117964
    8.100000    2.247882    2.371167    2.974257    0.083283    0.044146    0.042732
    8.200000    2.605479    2.716928    5.741660    0.213834    0.027657   -0.159407
    8.300000    2.682212    2.646265    7.653404   -0.085950   -0.064511   -0.107404
    8.400000    2.531844    2.584831    4.798891   -0.099820   -0.273216    0.167113
    8.500000    2.492450    2.420740    4.060081   -0.035219   -0.106345    0.117292
    8.600000    2.771111    2.730216    3.700613    0.056448   -0.259802    0.289546
    8.700000    3.079112    3.118558    3.484862    0.280164   -0.060989    0.263788
    8.800000    2.754786    3.090103    3.736296    0.258540   -0.118417    0.316857
    8.900000    3.010058    2.941475    3.912926    0.078879   -0.334138    0.484159
    9.000000    3.852503    3.779009    4.630758   -0.860848   -0.471470    0.398079
    9.100000    3.189463    3.213131    4.539257   -0.304044    0.322631    0.182554
    9.200000    3.126075    2.951333    3.721156   -0.478715   -0.026517   -0.163370
    9.300000    3.747334    3.102907    3.946999   -0.184679    0.214726   -0.251808
    9.400000    3.042418    3.084132    3.863641   -0.379414    0.238828   -0.170585
    9.500000    3.146533    3.085280    3.870421   -0.273551    0.096820   -0.282575
    9.600000    3.319536    3.190173    3.755641   -0.227992    0.149314   -0.196398
    9.700000    2.977866    3.009337    3.971601   -0.233177    0.172778   -0.240020
    9.800000    2.787081    2.966155    3.935043   -0.123305   -0.129016   -0.198812
    9.900000    2.638574    2.926677    3.528963   -0.041838    0.012115   -0.164265
   10.000000    2.848025    2.845929    3.165421   -0.012223   -0.004031   -0.125562
   10.100000    2.836873    2.718515    2.940022    0.118951   -0.156555   -0.072353
   10.200000    2.900108    2.675782    3.099396   -0.127209    0.086751   -0.111330
   10.300000    3.305413    3.612021    3.461411    0.247609    0.011267    0.009582
   10.400000    2.719486    3.414352    3.160824    0.078298    0.389134    0.069589
   10.500000    3.230631    3.416201    3.437530    0.124221    0.291359    0.000689
   10.600000    3.187813    3.628328    3.625781    0.171078   -0.183178   -0.054040
   10.700000    2.660092    3.310024    3.558858    0.006439    0.131364    0.019293
   10.800000    2.778867    2.894945    3.452337   -0.028058    0.031643    0.156095
   10.900000    2.691118    3.084570    3.613629   -0.025564   -0.006694    0.195393
   11.000000    2.903181    3.163321    3.373807   -0.119009    0.020389    0.217485
   11.100000    3.085933    2.945481    3.435801    0.114638    0.099511    0.112343
   11.200000    2.920286    3.298388    3.342056    0.302688   -0.129908    0.103105
   11.300000    2.771485    2.833247    3.357176    0.146942   -0.140775   -0.035764
   11.400000    2.643909    2.992432    2.994499    0.413562   -0.011298    0.020685
   11.500000    2.429405    2.365158    3.306344    0.273066   -0.091561    0.085051
   12.000000    1.742137    1.936440    2.448274    0.038637    0.171377   -0.027196
   12.500000    1.481936    1.672008    1.706972   -0.050628   -0.065898    0.012969
   13.000000    1.570970    1.279353    1.386773    0.041520    0.056310   -0.096031
   13.500000    1.457215    1.178981    1.274559   -0.032332   -0.026529   -0.017724
   14.000000    1.527059    1.293040    1.392542   -0.069182   -0.055054   -0.081095
   14.500000    1.270062    1.222109    1.143117   -0.041289    0.050958   -0.047937
   15.000000    0.998140    1.135395    1.005948    0.046703    0.039409    0.044867
   15.500000    0.850310    0.911617    0.985873   -0.007875   -0.040876    0.064258
   16.000000    0.817578    0.915854    0.925397   -0.028684   -0.048214    0.063753
   16.500000    0.850725    0.937412    0.847144   -0.015202   -0.035326   -0.026425
   17.000000    0.848381    0.947663    0.838141   -0.042709    0.013761   -0.033334
   17.500000    0.810044    0.811555    0.765037    0.083350    0.038386   -0.013723
   18.000000    0.739393    0.753106    0.719701    0.050338   -0.011255   -0.003067
   18.500000    0.703587    0.723737    0.654375    0.007812    0.006209   -0.008334
   19.000000    0.701311    0.692948    0.681162   -0.024313    0.002373    0.005905
   19.500000    0.695883    0.694326    0.700412   -0.019059    0.013094    0.003597
   20.000000    0.703102    0.751557    0.640935   -0.020381   -0.034851    0.027296
   20.500000    0.827763    0.852377    0.583456    0.104781   -0.018657   -0.004607
   21.000000    0.894662    0.859176    0.533363    0.120410    0.017704   -0.039298
   21.500000    0.808307    0.843225    0.709680    0.027222    0.032724   -0.066078
   22.000000    0.653097    0.670961    0.636172   -0.030925    0.055182   -0.061412
   22.500000    0.599387    0.630883    0.576580   -0.035375    0.037047   -0.036667
   23.000000    0.510298    0.476643    0.454145    0.004460    0.037377   -0.041986
   23.500000    0.470590    0.480126    0.431250    0.037568    0.013068   -0.020814
   24.000000    0.421923    0.430144    0.406118    0.006965   -0.004226   -0.001188
```

Every transition under 30 eV was moved up by the 0.740 eV that brings the gap to HSE06's, with its dipole kept, and ε₁ was found again. That takes the mean static permittivity from 3.68 to 3.42, with principal values from 3.25 to 3.70.

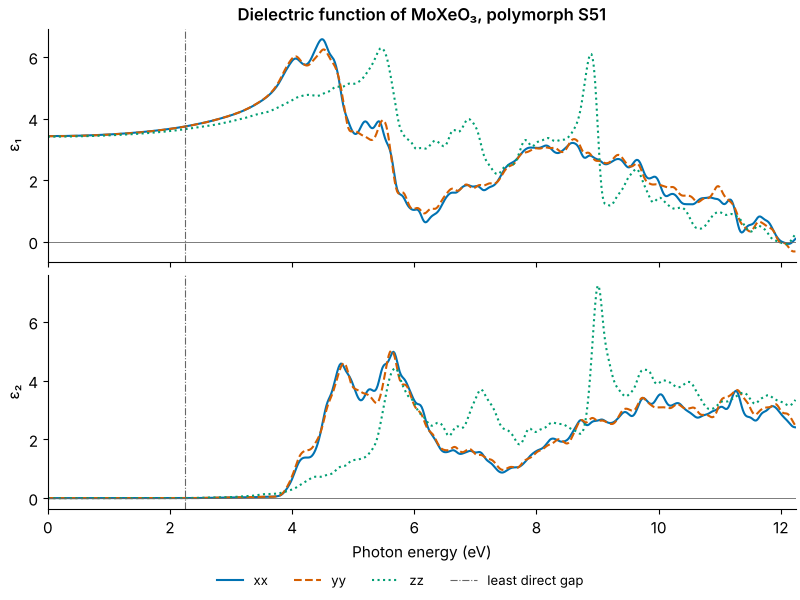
The real (top) and imaginary (bottom) diagonal parts of the dielectric tensor from independent transitions in r²SCAN+rVV10, moved up by 0.74 eV to HSE06's gap, smoothed by 0.05 eV.

The table gives the tensor that results, in the axes above, each value as a mean over 0.02 eV. The complex index is n + ik = √ε, the absorption coefficient is α = 4πk/λ, and the reflectance face on is |(√ε − 1)/(√ε + 1)|². In the table n, k and α are those of the mean of the tensor's diagonal, and R is the mean over its three principal polarisations.

| Energy (eV) | ε₁ xx | ε₁ yy | ε₁ zz | ε₁ xy | ε₁ xz | ε₁ yz | ε₂ xx | ε₂ yy | ε₂ zz | ε₂ xy | ε₂ xz | ε₂ yz | n | k | α (1/µm) | R (%) |
| --- | --- | --- | --- | --- | --- | --- | --- | --- | --- | --- | --- | --- | --- | --- | --- | --- |
| 0.0 | 3.43 | 3.43 | 3.41 | -0.11 | 0.16 | -0.15 | 0.00 | 0.00 | 0.00 | 0.00 | 0.00 | 0.00 | 1.850 | 0.000 | 0.00 | 8.9 |
| 0.5 | 3.44 | 3.44 | 3.42 | -0.11 | 0.16 | -0.15 | 0.00 | 0.00 | 0.00 | 0.00 | 0.00 | 0.00 | 1.854 | 0.000 | 0.00 | 8.9 |
| 1.0 | 3.48 | 3.48 | 3.45 | -0.11 | 0.17 | -0.15 | 0.00 | 0.00 | 0.00 | 0.00 | 0.00 | 0.00 | 1.863 | 0.000 | 0.00 | 9.1 |
| 1.3 | 3.52 | 3.52 | 3.48 | -0.11 | 0.17 | -0.16 | 0.00 | 0.00 | 0.00 | 0.00 | 0.00 | 0.00 | 1.873 | 0.000 | 0.00 | 9.2 |
| 1.4 | 3.54 | 3.53 | 3.50 | -0.11 | 0.17 | -0.16 | 0.00 | 0.00 | 0.00 | 0.00 | 0.00 | 0.00 | 1.877 | 0.000 | 0.00 | 9.3 |
| 1.5 | 3.55 | 3.55 | 3.51 | -0.11 | 0.17 | -0.16 | 0.00 | 0.00 | 0.00 | 0.00 | 0.00 | 0.00 | 1.881 | 0.000 | 0.00 | 9.3 |
| 1.6 | 3.57 | 3.57 | 3.52 | -0.11 | 0.18 | -0.16 | 0.00 | 0.00 | 0.00 | 0.00 | 0.00 | 0.00 | 1.886 | 0.000 | 0.00 | 9.4 |
| 1.7 | 3.59 | 3.59 | 3.54 | -0.11 | 0.18 | -0.17 | 0.00 | 0.00 | 0.00 | 0.00 | 0.00 | 0.00 | 1.890 | 0.000 | 0.00 | 9.5 |
| 1.8 | 3.62 | 3.61 | 3.56 | -0.11 | 0.18 | -0.17 | 0.00 | 0.00 | 0.00 | 0.00 | 0.00 | 0.00 | 1.896 | 0.000 | 0.00 | 9.6 |
| 1.9 | 3.64 | 3.64 | 3.57 | -0.12 | 0.18 | -0.17 | 0.00 | 0.00 | 0.00 | 0.00 | 0.00 | 0.00 | 1.902 | 0.000 | 0.00 | 9.6 |
| 2.0 | 3.67 | 3.66 | 3.59 | -0.12 | 0.19 | -0.17 | 0.00 | 0.00 | 0.00 | 0.00 | 0.00 | 0.00 | 1.908 | 0.000 | 0.00 | 9.7 |
| 2.1 | 3.70 | 3.69 | 3.62 | -0.12 | 0.19 | -0.17 | 0.00 | 0.00 | 0.00 | 0.00 | 0.00 | 0.00 | 1.915 | 0.000 | 0.00 | 9.8 |
| 2.2 | 3.73 | 3.72 | 3.64 | -0.12 | 0.19 | -0.18 | 0.00 | 0.00 | 0.00 | 0.00 | 0.00 | 0.00 | 1.923 | 0.000 | 0.00 | 10.0 |
| 2.3 | 3.76 | 3.76 | 3.67 | -0.12 | 0.20 | -0.18 | 0.00 | 0.00 | 0.00 | 0.00 | 0.00 | 0.00 | 1.931 | 0.000 | 0.01 | 10.1 |
| 2.4 | 3.80 | 3.80 | 3.70 | -0.12 | 0.20 | -0.18 | 0.00 | 0.00 | 0.01 | 0.00 | 0.00 | 0.00 | 1.941 | 0.001 | 0.02 | 10.2 |
| 2.5 | 3.84 | 3.84 | 3.73 | -0.11 | 0.21 | -0.19 | 0.00 | 0.00 | 0.02 | 0.00 | 0.00 | 0.00 | 1.950 | 0.002 | 0.06 | 10.4 |
| 2.6 | 3.89 | 3.88 | 3.75 | -0.12 | 0.21 | -0.19 | 0.01 | 0.01 | 0.01 | 0.00 | 0.00 | 0.00 | 1.960 | 0.003 | 0.07 | 10.5 |
| 2.7 | 3.93 | 3.93 | 3.79 | -0.12 | 0.22 | -0.20 | 0.01 | 0.01 | 0.02 | 0.01 | 0.00 | 0.00 | 1.971 | 0.003 | 0.08 | 10.7 |
| 2.8 | 3.99 | 3.99 | 3.82 | -0.12 | 0.22 | -0.20 | 0.02 | 0.01 | 0.02 | 0.01 | 0.00 | 0.00 | 1.983 | 0.004 | 0.12 | 10.8 |
| 2.9 | 4.04 | 4.05 | 3.87 | -0.12 | 0.23 | -0.21 | 0.02 | 0.02 | 0.03 | 0.01 | 0.00 | 0.00 | 1.996 | 0.005 | 0.16 | 11.0 |
| 3.0 | 4.11 | 4.11 | 3.91 | -0.12 | 0.23 | -0.22 | 0.02 | 0.02 | 0.03 | 0.01 | 0.00 | 0.00 | 2.010 | 0.007 | 0.20 | 11.2 |
| 3.1 | 4.17 | 4.18 | 3.96 | -0.12 | 0.24 | -0.22 | 0.03 | 0.03 | 0.05 | 0.01 | 0.00 | 0.00 | 2.026 | 0.009 | 0.27 | 11.5 |
| 3.2 | 4.25 | 4.26 | 4.00 | -0.12 | 0.25 | -0.23 | 0.03 | 0.03 | 0.06 | 0.01 | 0.00 | 0.00 | 2.042 | 0.009 | 0.30 | 11.7 |
| 3.3 | 4.35 | 4.35 | 4.06 | -0.11 | 0.26 | -0.24 | 0.03 | 0.03 | 0.07 | 0.00 | 0.00 | 0.00 | 2.062 | 0.010 | 0.34 | 12.0 |
| 3.4 | 4.45 | 4.46 | 4.13 | -0.10 | 0.27 | -0.25 | 0.03 | 0.04 | 0.09 | 0.01 | 0.00 | -0.01 | 2.085 | 0.013 | 0.45 | 12.3 |
| 3.5 | 4.58 | 4.58 | 4.17 | -0.09 | 0.29 | -0.26 | 0.04 | 0.05 | 0.12 | 0.01 | 0.01 | -0.01 | 2.108 | 0.017 | 0.60 | 12.7 |
| 3.6 | 4.72 | 4.73 | 4.21 | -0.07 | 0.29 | -0.26 | 0.05 | 0.04 | 0.14 | 0.01 | 0.01 | -0.01 | 2.135 | 0.018 | 0.67 | 13.1 |
| 3.7 | 4.91 | 4.94 | 4.30 | -0.03 | 0.30 | -0.28 | 0.05 | 0.04 | 0.14 | 0.01 | 0.02 | -0.01 | 2.172 | 0.018 | 0.67 | 13.6 |
| 3.8 | 5.18 | 5.24 | 4.39 | 0.06 | 0.31 | -0.28 | 0.06 | 0.06 | 0.16 | 0.01 | 0.02 | -0.02 | 2.222 | 0.022 | 0.83 | 14.3 |
| 3.9 | 5.58 | 5.67 | 4.50 | 0.21 | 0.32 | -0.28 | 0.27 | 0.30 | 0.22 | 0.18 | 0.01 | -0.01 | 2.292 | 0.057 | 2.26 | 15.3 |
| 4.0 | 5.90 | 5.97 | 4.57 | 0.24 | 0.32 | -0.30 | 0.59 | 0.70 | 0.29 | 0.41 | 0.01 | 0.02 | 2.343 | 0.112 | 4.53 | 16.2 |
| 4.1 | 5.96 | 6.03 | 4.72 | 0.06 | 0.37 | -0.35 | 1.26 | 1.40 | 0.44 | 0.88 | -0.04 | 0.03 | 2.370 | 0.218 | 9.05 | 17.0 |
| 4.2 | 5.72 | 5.74 | 4.75 | -0.47 | 0.45 | -0.40 | 1.41 | 1.62 | 0.52 | 0.90 | -0.02 | 0.00 | 2.338 | 0.253 | 10.77 | 16.8 |
| 4.3 | 5.84 | 5.72 | 4.77 | -0.81 | 0.48 | -0.45 | 1.33 | 1.58 | 0.68 | 0.68 | 0.04 | -0.01 | 2.347 | 0.255 | 11.11 | 16.8 |
| 4.4 | 6.33 | 5.99 | 4.69 | -0.99 | 0.51 | -0.45 | 1.72 | 2.00 | 0.78 | 0.43 | 0.09 | -0.07 | 2.402 | 0.312 | 13.92 | 17.6 |
| 4.5 | 6.71 | 6.33 | 4.79 | -1.03 | 0.55 | -0.48 | 2.55 | 2.37 | 0.70 | 0.29 | 0.10 | -0.07 | 2.468 | 0.379 | 17.30 | 18.8 |
| 4.6 | 6.03 | 5.89 | 4.83 | -1.11 | 0.50 | -0.63 | 3.65 | 3.47 | 0.85 | 0.40 | 0.24 | -0.03 | 2.426 | 0.548 | 25.53 | 19.6 |
| 4.7 | 5.92 | 5.69 | 5.09 | -1.52 | 0.61 | -0.59 | 4.62 | 3.86 | 0.90 | -0.44 | 0.26 | -0.33 | 2.444 | 0.640 | 30.48 | 20.4 |
| 4.8 | 4.87 | 5.11 | 4.99 | -0.81 | 0.60 | -0.40 | 5.55 | 4.87 | 1.18 | -1.33 | 0.18 | -0.24 | 2.377 | 0.814 | 39.59 | 21.3 |
| 4.9 | 4.22 | 3.25 | 5.20 | -0.59 | 0.65 | -0.60 | 4.15 | 4.99 | 1.10 | -0.31 | 0.34 | -0.21 | 2.197 | 0.777 | 38.57 | 20.0 |
| 5.0 | 3.49 | 3.65 | 5.13 | -0.59 | 0.51 | -0.53 | 4.02 | 3.93 | 1.35 | -0.10 | 0.47 | -0.35 | 2.147 | 0.722 | 36.58 | 18.5 |
| 5.1 | 3.57 | 3.53 | 5.21 | -0.72 | 0.51 | -0.51 | 3.25 | 3.86 | 1.30 | -0.08 | 0.30 | -0.29 | 2.130 | 0.658 | 34.03 | 17.6 |
| 5.2 | 4.14 | 3.53 | 5.42 | -1.14 | 0.55 | -0.55 | 3.48 | 3.55 | 1.37 | -0.14 | 0.25 | -0.22 | 2.185 | 0.641 | 33.80 | 18.1 |
| 5.3 | 3.56 | 3.35 | 5.72 | -1.33 | 0.72 | -0.63 | 3.76 | 3.47 | 1.55 | -0.50 | 0.20 | -0.19 | 2.161 | 0.678 | 36.40 | 18.4 |
| 5.4 | 3.94 | 3.57 | 6.17 | -1.53 | 1.20 | -1.23 | 3.60 | 3.06 | 1.90 | -0.74 | 0.16 | -0.17 | 2.229 | 0.640 | 35.03 | 18.1 |
| 5.5 | 3.11 | 3.83 | 6.14 | -1.47 | 1.81 | -1.55 | 4.93 | 3.99 | 3.30 | -2.21 | 1.09 | -1.12 | 2.273 | 0.896 | 49.97 | 20.0 |
| 5.6 | 3.12 | 2.90 | 5.41 | -0.39 | 1.24 | -0.98 | 4.67 | 5.21 | 4.37 | -2.29 | 2.37 | -2.09 | 2.225 | 1.067 | 60.57 | 20.9 |
| 5.7 | 1.38 | 1.39 | 4.54 | 0.62 | -0.30 | 0.11 | 4.94 | 4.80 | 4.55 | -2.01 | 2.28 | -1.97 | 1.973 | 1.207 | 69.73 | 22.6 |
| 5.8 | 1.68 | 1.80 | 3.59 | 0.20 | -0.28 | 0.20 | 4.02 | 3.70 | 3.74 | -2.10 | 1.98 | -1.94 | 1.850 | 1.032 | 60.67 | 18.4 |
| 5.9 | 1.06 | 1.22 | 3.14 | 1.56 | -1.02 | 1.12 | 3.57 | 3.77 | 3.22 | -1.90 | 1.26 | -1.41 | 1.697 | 1.037 | 62.03 | 20.9 |
| 6.0 | 0.86 | 1.00 | 2.90 | 1.79 | -0.97 | 1.01 | 3.35 | 3.26 | 3.49 | -1.10 | 0.96 | -1.08 | 1.629 | 1.033 | 62.79 | 21.5 |
| 6.1 | 1.11 | 1.13 | 3.25 | 1.32 | -0.57 | 0.45 | 3.37 | 3.05 | 2.97 | -0.37 | 0.98 | -0.79 | 1.652 | 0.947 | 58.57 | 19.1 |
| 6.2 | 0.59 | 0.94 | 2.98 | 1.28 | -1.09 | 0.79 | 2.29 | 2.20 | 2.71 | -0.32 | 0.70 | -0.75 | 1.472 | 0.815 | 51.24 | 18.1 |
| 6.3 | 0.90 | 1.11 | 3.30 | 1.34 | -0.89 | 0.76 | 2.23 | 2.35 | 2.38 | 0.05 | 0.64 | -0.89 | 1.531 | 0.758 | 48.37 | 17.4 |
| 6.4 | 0.96 | 1.18 | 3.23 | 0.83 | -0.95 | 1.11 | 1.74 | 1.71 | 2.67 | 0.31 | 0.48 | -0.44 | 1.501 | 0.680 | 44.13 | 15.3 |
| 6.5 | 1.47 | 1.59 | 2.90 | 0.68 | -0.85 | 0.99 | 1.58 | 1.65 | 2.60 | 0.21 | 0.33 | -0.19 | 1.543 | 0.629 | 41.42 | 12.7 |
| 6.6 | 1.66 | 1.79 | 3.75 | 0.40 | -0.80 | 0.79 | 1.63 | 1.63 | 2.07 | 0.26 | 0.15 | -0.01 | 1.641 | 0.541 | 36.22 | 11.1 |
| 6.7 | 1.51 | 1.52 | 3.58 | 0.34 | -0.61 | 0.56 | 1.49 | 1.67 | 2.48 | 0.01 | 0.04 | 0.04 | 1.596 | 0.589 | 39.97 | 10.9 |
| 6.8 | 1.82 | 1.84 | 3.73 | 0.62 | -0.57 | 0.47 | 1.58 | 1.52 | 2.27 | 0.22 | 0.01 | 0.06 | 1.660 | 0.539 | 37.16 | 10.6 |
| 6.9 | 1.95 | 1.89 | 4.07 | 0.62 | -0.32 | 0.32 | 1.61 | 1.75 | 2.96 | 0.47 | 0.02 | -0.05 | 1.734 | 0.608 | 42.52 | 11.6 |
| 7.0 | 1.82 | 1.74 | 3.80 | 0.32 | -0.60 | 0.31 | 1.43 | 1.39 | 3.04 | 0.47 | 0.09 | -0.08 | 1.673 | 0.585 | 41.49 | 10.4 |
| 7.1 | 1.70 | 1.87 | 3.12 | -0.07 | -0.41 | 0.55 | 1.74 | 1.68 | 3.99 | 0.74 | -0.18 | -0.20 | 1.666 | 0.741 | 53.34 | 12.6 |
| 7.2 | 1.80 | 1.94 | 2.69 | -0.16 | -0.39 | 0.50 | 1.23 | 1.31 | 3.25 | 0.34 | -0.12 | 0.03 | 1.586 | 0.609 | 44.45 | 9.9 |
| 7.3 | 1.77 | 1.85 | 2.36 | -0.20 | -0.37 | 0.28 | 1.11 | 1.28 | 2.95 | 0.23 | -0.08 | 0.06 | 1.527 | 0.583 | 43.14 | 9.1 |
| 7.4 | 2.06 | 2.02 | 2.18 | -0.26 | -0.37 | 0.35 | 0.84 | 0.95 | 2.36 | 0.12 | -0.09 | -0.03 | 1.516 | 0.457 | 34.25 | 7.4 |
| 7.5 | 2.47 | 2.40 | 2.52 | -0.28 | -0.24 | 0.38 | 0.96 | 0.99 | 2.33 | 0.07 | 0.02 | 0.01 | 1.631 | 0.438 | 33.29 | 8.5 |
| 7.6 | 2.61 | 2.51 | 2.63 | -0.32 | -0.34 | 0.36 | 1.00 | 1.04 | 2.07 | -0.10 | 0.01 | 0.05 | 1.659 | 0.413 | 31.78 | 8.4 |
| 7.7 | 2.73 | 2.72 | 2.77 | -0.21 | -0.24 | 0.20 | 1.02 | 0.94 | 1.74 | -0.11 | 0.05 | 0.00 | 1.694 | 0.363 | 28.34 | 8.4 |
| 7.8 | 2.97 | 2.87 | 3.47 | -0.36 | -0.48 | 0.29 | 1.17 | 1.35 | 1.99 | -0.24 | 0.00 | 0.07 | 1.810 | 0.416 | 32.91 | 10.2 |
| 7.9 | 3.07 | 2.95 | 2.97 | 0.07 | -0.22 | 0.29 | 1.46 | 1.34 | 2.52 | -0.51 | -0.32 | 0.12 | 1.799 | 0.492 | 39.43 | 11.2 |
| 8.0 | 3.09 | 3.11 | 3.36 | 0.02 | -0.19 | 0.38 | 1.58 | 1.57 | 2.11 | -0.03 | -0.04 | 0.09 | 1.846 | 0.474 | 38.47 | 11.3 |
| 8.1 | 3.07 | 3.05 | 3.28 | -0.21 | -0.25 | 0.12 | 1.64 | 1.55 | 2.33 | -0.36 | -0.07 | 0.15 | 1.839 | 0.500 | 41.02 | 11.5 |
| 8.2 | 3.19 | 3.04 | 3.41 | 0.28 | -0.19 | 0.18 | 1.89 | 1.77 | 2.45 | -0.56 | -0.15 | 0.04 | 1.873 | 0.543 | 45.17 | 12.6 |
| 8.3 | 2.98 | 3.22 | 3.20 | 0.20 | -0.27 | 0.21 | 1.93 | 1.79 | 2.53 | -0.38 | -0.20 | 0.12 | 1.857 | 0.561 | 47.16 | 12.5 |
| 8.4 | 2.91 | 2.89 | 3.39 | 0.40 | -0.13 | 0.21 | 1.89 | 1.96 | 2.49 | -0.32 | -0.30 | 0.18 | 1.842 | 0.573 | 48.80 | 12.5 |
| 8.5 | 2.99 | 2.96 | 3.36 | 0.31 | 0.01 | 0.09 | 1.93 | 1.77 | 2.45 | -0.03 | -0.21 | 0.20 | 1.847 | 0.555 | 47.79 | 12.2 |
| 8.6 | 3.19 | 3.40 | 3.62 | 0.54 | -0.04 | -0.03 | 2.28 | 2.25 | 2.32 | -0.23 | -0.16 | 0.17 | 1.938 | 0.590 | 51.40 | 13.8 |
| 8.7 | 3.25 | 3.44 | 3.88 | 0.86 | 0.08 | -0.08 | 2.57 | 2.55 | 2.14 | 0.29 | -0.20 | 0.09 | 1.974 | 0.613 | 54.03 | 14.5 |
| 8.8 | 2.62 | 2.78 | 5.37 | -0.13 | 0.13 | -0.04 | 2.38 | 2.41 | 2.35 | 0.27 | 0.06 | 0.01 | 1.988 | 0.599 | 53.42 | 14.8 |
| 8.9 | 2.83 | 2.83 | 6.47 | -0.03 | -0.04 | 0.01 | 2.68 | 2.92 | 4.53 | 0.16 | -0.06 | 0.01 | 2.158 | 0.782 | 70.55 | 18.2 |
| 9.0 | 2.65 | 2.63 | 3.93 | -0.21 | 0.17 | -0.12 | 2.61 | 2.56 | 8.56 | 0.02 | -0.19 | 0.16 | 2.071 | 1.104 | 100.74 | 20.4 |
| 9.1 | 2.37 | 2.44 | 0.85 | 0.22 | 0.16 | -0.14 | 2.71 | 2.66 | 5.10 | -0.39 | 0.20 | -0.27 | 1.711 | 1.020 | 94.10 | 18.8 |
| 9.2 | 2.54 | 2.55 | 0.91 | 0.18 | 0.10 | 0.06 | 2.57 | 2.53 | 4.64 | -0.02 | 0.09 | -0.12 | 1.704 | 0.952 | 88.75 | 17.7 |
| 9.3 | 2.69 | 2.81 | 1.52 | 0.14 | 0.10 | -0.02 | 2.60 | 2.55 | 3.89 | -0.03 | 0.30 | -0.15 | 1.755 | 0.859 | 81.00 | 16.2 |
| 9.4 | 2.70 | 2.74 | 1.68 | 0.11 | -0.02 | 0.19 | 2.81 | 2.95 | 3.56 | 0.25 | 0.17 | -0.21 | 1.772 | 0.876 | 83.45 | 16.5 |
| 9.5 | 2.32 | 2.45 | 2.24 | -0.12 | 0.03 | 0.06 | 2.85 | 3.00 | 3.45 | 0.12 | 0.25 | -0.10 | 1.763 | 0.879 | 84.62 | 16.1 |
| 9.6 | 2.63 | 2.48 | 2.32 | -0.34 | -0.05 | -0.01 | 2.67 | 2.82 | 3.43 | 0.26 | 0.37 | -0.25 | 1.781 | 0.835 | 81.24 | 15.7 |
| 9.7 | 2.67 | 2.51 | 2.25 | -0.64 | -0.31 | 0.18 | 3.29 | 3.50 | 4.36 | -0.29 | 0.47 | -0.47 | 1.863 | 0.998 | 98.10 | 19.1 |
| 9.8 | 2.04 | 1.93 | 1.75 | 0.04 | -0.53 | 0.72 | 3.25 | 3.17 | 4.20 | -0.38 | 0.29 | -0.02 | 1.722 | 1.028 | 102.12 | 19.0 |
| 9.9 | 2.05 | 1.76 | 1.01 | -0.01 | -0.63 | 0.17 | 3.13 | 3.11 | 3.99 | -0.52 | -0.11 | 0.10 | 1.639 | 1.040 | 104.39 | 18.9 |
| 10.0 | 2.01 | 1.83 | 1.50 | 0.14 | -0.40 | 0.34 | 3.59 | 3.17 | 3.92 | -0.34 | -0.25 | 0.10 | 1.696 | 1.049 | 106.33 | 19.1 |
| 10.1 | 1.29 | 1.78 | 1.19 | 0.07 | -0.24 | 0.17 | 3.36 | 3.10 | 4.05 | -0.41 | -0.23 | 0.30 | 1.613 | 1.086 | 111.22 | 19.4 |
| 10.2 | 1.58 | 1.74 | 1.07 | 0.24 | -0.22 | 0.05 | 3.13 | 2.94 | 3.95 | -0.29 | -0.26 | 0.13 | 1.599 | 1.045 | 108.02 | 18.6 |
| 10.3 | 1.51 | 1.64 | 1.08 | 0.27 | -0.10 | 0.12 | 3.29 | 3.33 | 3.72 | -0.30 | -0.18 | 0.18 | 1.602 | 1.075 | 112.26 | 19.3 |
| 10.4 | 1.17 | 1.45 | 1.15 | 0.25 | -0.12 | 0.03 | 3.08 | 3.03 | 3.82 | -0.18 | -0.27 | 0.10 | 1.548 | 1.069 | 112.67 | 18.9 |
| 10.5 | 1.21 | 1.43 | 0.80 | 0.39 | 0.04 | -0.18 | 2.98 | 3.05 | 3.96 | -0.27 | -0.22 | 0.09 | 1.528 | 1.090 | 115.96 | 19.4 |
| 10.6 | 1.16 | 1.21 | 0.36 | 0.33 | 0.05 | 0.15 | 2.72 | 3.16 | 3.59 | 0.00 | -0.08 | 0.05 | 1.449 | 1.090 | 117.07 | 19.5 |
| 10.7 | 1.45 | 1.43 | 0.38 | 0.37 | 0.14 | 0.03 | 2.81 | 2.74 | 3.32 | -0.14 | -0.25 | 0.01 | 1.455 | 1.016 | 110.15 | 18.0 |
| 10.8 | 1.42 | 1.38 | 0.62 | 0.32 | 0.08 | 0.02 | 2.81 | 2.97 | 3.08 | 0.24 | 0.07 | -0.06 | 1.468 | 1.007 | 110.19 | 17.7 |
| 10.9 | 1.37 | 1.60 | 0.93 | 0.12 | 0.04 | 0.25 | 3.07 | 2.74 | 3.04 | -0.06 | -0.05 | 0.01 | 1.504 | 0.981 | 108.34 | 17.0 |
| 11.0 | 1.47 | 2.01 | 1.03 | 0.35 | 0.15 | 0.16 | 3.22 | 3.42 | 3.22 | 0.04 | 0.13 | 0.01 | 1.600 | 1.028 | 114.57 | 18.4 |
| 11.1 | 1.10 | 1.42 | 0.78 | 0.10 | 0.10 | 0.29 | 2.97 | 3.40 | 3.34 | 0.30 | 0.11 | 0.51 | 1.503 | 1.076 | 121.10 | 19.1 |
| 11.2 | 1.47 | 1.26 | 1.04 | 0.24 | 0.03 | -0.04 | 3.73 | 3.48 | 3.49 | -0.04 | -0.04 | 0.38 | 1.587 | 1.124 | 127.58 | 20.2 |
| 11.3 | 0.22 | 0.67 | 0.91 | 0.14 | 0.00 | -0.28 | 3.73 | 3.79 | 3.58 | 0.21 | 0.04 | -0.16 | 1.475 | 1.254 | 143.65 | 23.5 |
| 11.4 | 0.32 | 0.55 | 0.61 | 0.16 | 0.08 | 0.00 | 2.72 | 3.30 | 3.67 | -0.17 | 0.11 | 0.12 | 1.371 | 1.178 | 136.09 | 21.7 |
| 11.5 | 0.59 | 0.21 | 0.33 | 0.14 | 0.13 | -0.08 | 2.77 | 3.01 | 3.21 | 0.07 | 0.00 | 0.03 | 1.303 | 1.149 | 133.96 | 21.4 |
| 11.6 | 0.72 | 0.68 | 0.68 | 0.21 | 0.11 | 0.01 | 2.43 | 2.67 | 2.95 | -0.07 | 0.13 | -0.07 | 1.317 | 1.019 | 119.79 | 17.8 |
| 11.7 | 0.68 | 0.57 | 0.36 | 0.09 | -0.06 | -0.03 | 3.07 | 2.99 | 3.38 | 0.08 | 0.34 | -0.02 | 1.365 | 1.152 | 136.62 | 21.0 |
| 11.8 | 0.79 | 0.42 | 0.21 | 0.34 | -0.17 | -0.02 | 3.06 | 3.06 | 3.59 | 0.10 | 0.13 | 0.10 | 1.368 | 1.183 | 141.53 | 22.1 |
| 11.9 | 0.20 | 0.42 | 0.07 | 0.32 | -0.15 | -0.14 | 3.16 | 3.39 | 3.35 | 0.32 | 0.15 | -0.04 | 1.330 | 1.240 | 149.55 | 23.9 |
| 12.0 | -0.07 | -0.13 | -0.01 | 0.14 | -0.19 | -0.06 | 2.80 | 2.81 | 3.23 | 0.08 | -0.02 | -0.09 | 1.200 | 1.228 | 149.31 | 24.5 |
| 12.1 | -0.08 | -0.02 | -0.16 | 0.21 | -0.14 | 0.08 | 2.71 | 3.03 | 3.20 | 0.47 | 0.00 | -0.12 | 1.203 | 1.238 | 151.84 | 24.8 |
| 12.2 | -0.04 | -0.39 | 0.02 | 0.09 | -0.07 | 0.02 | 2.36 | 2.63 | 3.20 | 0.23 | 0.08 | -0.14 | 1.139 | 1.197 | 148.00 | 24.3 |
| 12.5 | -0.23 | 0.05 | -0.77 | -0.14 | -0.08 | 0.08 | 1.96 | 2.13 | 3.04 | 0.13 | -0.14 | 0.15 | 1.020 | 1.165 | 147.66 | 24.6 |
| 13.0 | 0.05 | -0.16 | -0.79 | -0.11 | -0.10 | -0.06 | 1.52 | 1.75 | 1.90 | 0.05 | 0.03 | -0.04 | 0.851 | 1.012 | 133.31 | 23.4 |
| 13.5 | 0.32 | -0.11 | -0.43 | 0.01 | -0.07 | 0.08 | 1.55 | 1.43 | 1.50 | -0.05 | 0.00 | -0.02 | 0.844 | 0.886 | 121.16 | 19.9 |
| 14.0 | 0.27 | 0.18 | -0.24 | -0.11 | 0.01 | 0.03 | 1.52 | 1.15 | 1.23 | -0.04 | -0.08 | -0.01 | 0.828 | 0.785 | 111.42 | 16.9 |
| 14.5 | 0.11 | 0.27 | 0.01 | -0.04 | -0.06 | 0.08 | 1.83 | 1.25 | 1.35 | -0.17 | -0.03 | -0.01 | 0.898 | 0.821 | 120.64 | 16.1 |
| 15.0 | -0.07 | 0.32 | -0.08 | 0.13 | -0.01 | 0.02 | 1.38 | 1.22 | 1.25 | -0.05 | 0.04 | 0.05 | 0.819 | 0.783 | 119.11 | 16.7 |
| 15.5 | 0.04 | 0.27 | -0.03 | 0.08 | 0.06 | 0.04 | 1.16 | 1.17 | 1.06 | 0.05 | 0.01 | 0.07 | 0.783 | 0.721 | 113.21 | 15.7 |
| 16.0 | 0.18 | 0.21 | 0.11 | 0.03 | -0.02 | -0.01 | 0.92 | 1.03 | 0.93 | 0.01 | 0.03 | -0.05 | 0.755 | 0.635 | 102.97 | 13.3 |
| 16.5 | 0.28 | 0.32 | 0.21 | 0.03 | -0.03 | 0.03 | 0.85 | 0.89 | 0.90 | -0.03 | 0.04 | -0.06 | 0.772 | 0.570 | 95.33 | 10.9 |
| 17.0 | 0.42 | 0.42 | 0.22 | 0.03 | -0.08 | 0.06 | 0.90 | 0.86 | 0.89 | -0.03 | 0.04 | -0.06 | 0.807 | 0.546 | 94.05 | 9.6 |
| 17.5 | 0.52 | 0.51 | 0.25 | 0.06 | -0.07 | 0.07 | 0.87 | 0.85 | 0.83 | -0.01 | -0.01 | -0.05 | 0.829 | 0.512 | 90.86 | 8.4 |
| 18.0 | 0.42 | 0.41 | 0.29 | 0.12 | -0.02 | 0.07 | 0.86 | 0.85 | 0.74 | 0.04 | -0.05 | 0.05 | 0.796 | 0.513 | 93.68 | 9.1 |
| 18.5 | 0.46 | 0.41 | 0.26 | 0.02 | -0.02 | 0.03 | 0.77 | 0.79 | 0.76 | 0.03 | -0.02 | 0.05 | 0.787 | 0.492 | 92.21 | 8.5 |
| 19.0 | 0.46 | 0.49 | 0.31 | -0.02 | -0.01 | 0.03 | 0.71 | 0.72 | 0.70 | 0.04 | -0.01 | 0.00 | 0.788 | 0.450 | 86.58 | 7.4 |
| 19.5 | 0.57 | 0.52 | 0.38 | -0.01 | -0.03 | 0.04 | 0.69 | 0.74 | 0.69 | -0.01 | -0.01 | 0.02 | 0.820 | 0.429 | 84.85 | 6.3 |
| 20.0 | 0.53 | 0.55 | 0.41 | 0.01 | -0.01 | 0.01 | 0.71 | 0.71 | 0.71 | -0.04 | 0.02 | 0.01 | 0.826 | 0.431 | 87.37 | 6.2 |
| 20.5 | 0.58 | 0.61 | 0.33 | 0.06 | 0.01 | -0.01 | 0.71 | 0.73 | 0.70 | -0.03 | 0.02 | 0.00 | 0.831 | 0.430 | 89.31 | 6.4 |
| 21.0 | 0.67 | 0.63 | 0.29 | 0.13 | -0.07 | 0.07 | 0.72 | 0.71 | 0.63 | 0.05 | 0.03 | -0.02 | 0.836 | 0.410 | 87.35 | 6.4 |
| 21.5 | 0.66 | 0.67 | 0.40 | 0.05 | -0.06 | 0.07 | 0.92 | 0.95 | 0.56 | 0.21 | -0.02 | 0.04 | 0.887 | 0.457 | 99.65 | 6.4 |
| 22.0 | 0.41 | 0.41 | 0.50 | -0.08 | -0.03 | 0.02 | 0.84 | 0.86 | 0.56 | 0.02 | -0.07 | 0.05 | 0.810 | 0.464 | 103.41 | 7.3 |
| 22.5 | 0.19 | 0.18 | 0.37 | -0.05 | -0.01 | 0.02 | 0.78 | 0.83 | 0.77 | -0.04 | -0.07 | 0.07 | 0.735 | 0.540 | 123.13 | 11.1 |
| 23.0 | 0.26 | 0.25 | 0.28 | 0.00 | 0.00 | 0.00 | 0.68 | 0.66 | 0.57 | 0.01 | -0.04 | 0.01 | 0.690 | 0.462 | 107.59 | 10.1 |
| 23.5 | 0.28 | 0.26 | 0.30 | 0.03 | 0.01 | -0.01 | 0.52 | 0.51 | 0.49 | -0.01 | -0.04 | 0.04 | 0.655 | 0.388 | 92.31 | 9.3 |
| 24.0 | 0.33 | 0.32 | 0.34 | 0.02 | 0.02 | -0.01 | 0.46 | 0.47 | 0.49 | 0.04 | -0.02 | 0.03 | 0.676 | 0.351 | 85.39 | 7.8 |
| 24.5 | 0.40 | 0.37 | 0.38 | -0.01 | 0.04 | -0.04 | 0.43 | 0.42 | 0.45 | 0.01 | 0.00 | 0.02 | 0.693 | 0.312 | 77.38 | 6.5 |
| 25.0 | 0.42 | 0.41 | 0.36 | -0.02 | 0.00 | -0.01 | 0.45 | 0.43 | 0.42 | 0.01 | 0.01 | 0.00 | 0.702 | 0.308 | 78.03 | 6.2 |

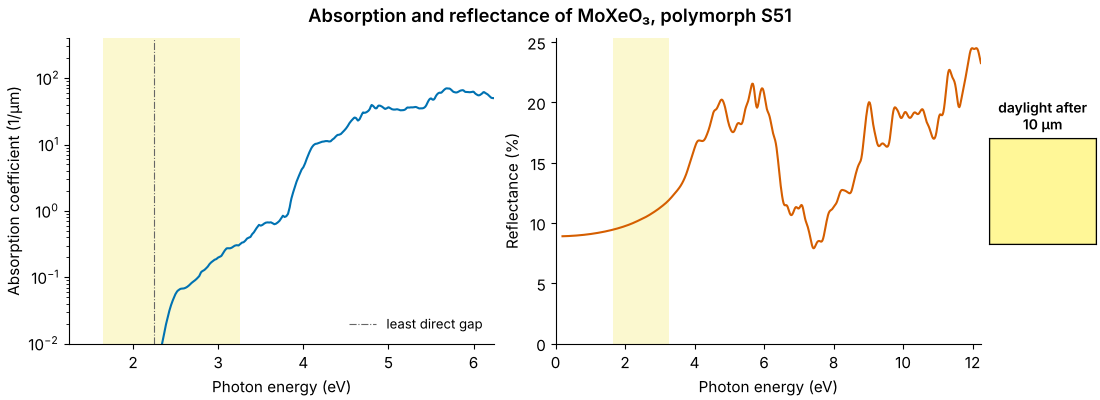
The absorption coefficient of the mean permittivity (left), and the reflectance face on as a mean over polarisations, smoothed by 0.05 eV (middle), moved up by 0.74 eV to HSE06's gap. Yellow marks the visible range. The square is the colour of daylight after 10 µm of the crystal, with no loss to reflection.

Daylight that has passed 10 µm of the crystal has the CIELAB coordinates L* 97, a* -8, b* 48, which is yellow. With no shift it has L* 59, a* 22, b* 69, which is orange. Daylight and the eye are the CIE's standards, D65 and the observer of 1931.

These are the most prominent peaks of the mean ε₂ between bands below 12 eV, after smoothing by 0.1 eV. The shares are those of the transitions within 0.25 eV of each, by the shells on which they start and end.

| Energy (eV) | ε₂ | Largest shares |
| --- | --- | --- |
| 4.84 | 3.23 | O p → Mo d 57%, O p → O p 21% and Xe p → Mo d 8% |
| 5.66 | 4.45 | O p → Mo d 59% and O p → O p 25% |
| 9.02 | 3.80 | O p → Mo d 42% and O p → O p 19% |
| 9.78 | 3.60 | O p → Mo d 26%, O p → O p 13% and Xe p → O p 11% |
| 11.26 | 3.46 | Xe p → Xe d 36%, O p → Mo d 12% and Xe p → O p 9% |

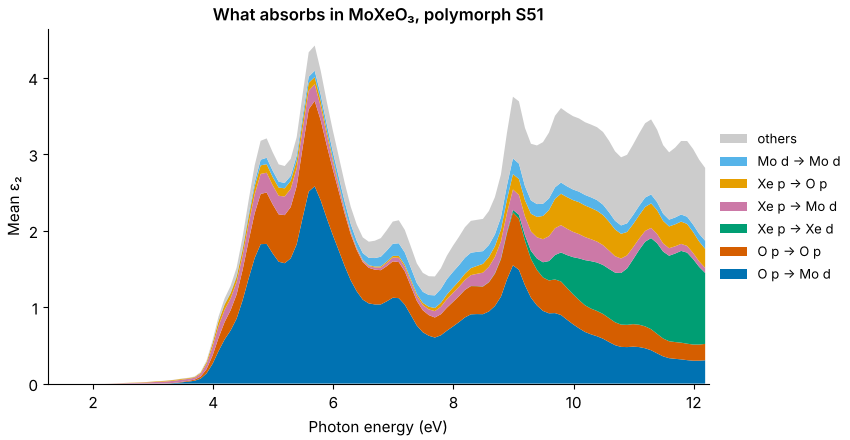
The mean ε₂, moved up by 0.74 eV to HSE06's gap, smoothed by 0.1 eV and split by the shells on which its transitions start and end. The shares are those at the coarser mesh's points, by the states' weights in the atoms' spheres.

#### Energy loss and films

A fast electron loses energy in proportion to −Im(1/ε), which peaks at a plasmon, where ε₁ passes through zero. A peak at which ε₁ stays far from zero comes from transitions between bands, and the main plasmon can lie above the range shown. Local fields, which are left out, move such peaks, and transitions above 30 eV count here only by their static part. The curve is highest near the end of its range, and isn't reliable there, since local fields can damp such a rise strongly and the calculated bands are running out.

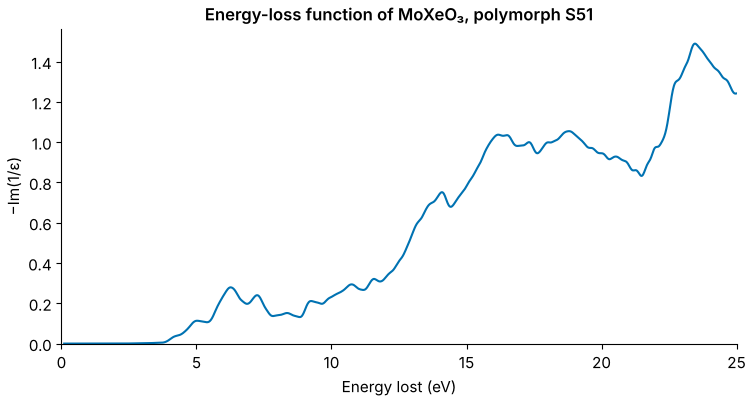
The loss function of the mean permittivity, as fast electrons would see it at small angles, moved up by 0.74 eV to HSE06's gap, smoothed by 0.1 eV.

| Peak (eV) | −Im(1/ε) | ε₁ there | ε₂ there |
| --- | --- | --- | --- |
| 18.80 | 1.05 | 0.39 | 0.75 |
| 23.46 | 1.49 | 0.28 | 0.52 |

A free-standing film of thickness d passes the share |(1 − r²) e^(iδ) / (1 − r² e^(2iδ))|² of the light, with r = (√ε − 1)/(√ε + 1) and δ = 2π √ε d/λ. The table gives it in %, for the mean permittivity.

| Wavelength (nm) | 50 nm | 200 nm | 1000 nm |
| --- | --- | --- | --- |
| 193 | 11.5 | 0.0 | 0.0 |
| 248 | 12.9 | 0.1 | 0.0 |
| 355 | 60.8 | 57.6 | 45.7 |
| 405 | 62.6 | 94.3 | 74.9 |
| 486 | 67.7 | 67.7 | 91.4 |
| 589 | 73.9 | 75.8 | 67.3 |
| 656 | 77.2 | 90.2 | 85.6 |
| 1064 | 89.1 | 77.7 | 69.3 |
| 1550 | 94.4 | 69.7 | 71.8 |
| 2500 | 97.8 | 78.2 | 69.9 |

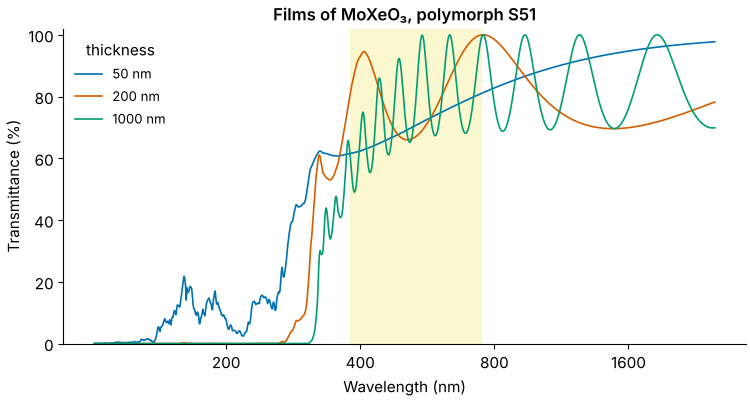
The transmittance of free-standing films of fine grains, with their interference fringes, moved up by 0.74 eV to HSE06's gap. Yellow marks the visible range.

#### Refractive index

Under the gap the principal indices are the roots of the tensor's eigenvalues, and the birefringence is the greatest less the least. The lattice's part, which lowers the index in the infrared, is left out.

| Wavelength (nm) | Least | Middle | Greatest | Mean | Birefringence |
| --- | --- | --- | --- | --- | --- |
| 589 | 1.854 | 1.892 | 1.998 | 1.915 | 0.143 |
| 656 | 1.843 | 1.876 | 1.982 | 1.900 | 0.139 |
| 1064 | 1.817 | 1.841 | 1.945 | 1.867 | 0.128 |
| 1550 | 1.809 | 1.831 | 1.934 | 1.858 | 0.125 |
| 2500 | 1.805 | 1.825 | 1.928 | 1.853 | 0.124 |
| 5000 | 1.803 | 1.823 | 1.925 | 1.850 | 0.123 |

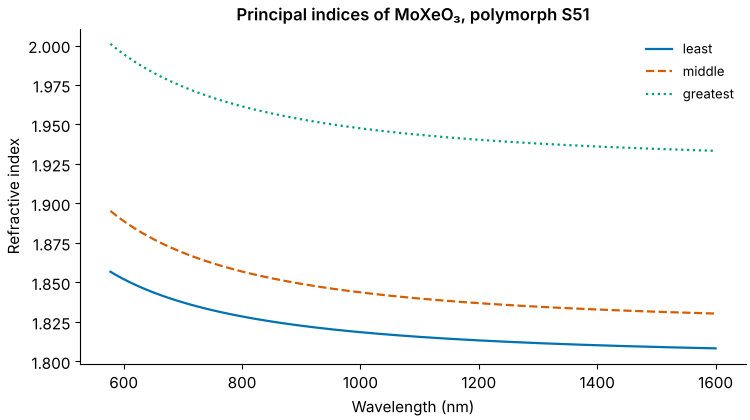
The three principal refractive indices where the crystal doesn't absorb by direct transitions, moved up by 0.74 eV to HSE06's gap. The lattice's part is left out.

Up to 1.68 eV the mean permittivity fits Sellmeier's form n² = 2.0478 + 1.3760 λ²/(λ² − 0.05231), with λ in µm, and misses by 1.2e-05 as a root mean square. From it come the group index, n − λ dn/dλ, and the dispersion of the group velocity, λ³/(2πc²) d²n/dλ². The lattice's part, which turns the dispersion negative in the infrared, is left out.

| Wavelength (nm) | Index | Group index | Dispersion (fs²/mm) |
| --- | --- | --- | --- |
| 1064 | 1.868 | 1.906 | 224 |
| 1550 | 1.859 | 1.875 | 142 |
| 2500 | 1.854 | 1.860 | 85 |

#### Excitons

The band structure's run gave the edges' curvatures along x, y and z, as inverse masses in units of the free electron's: 0.220, 0.661, 0.000 for holes and 1.627, 1.585, 0.000 for electrons. Their means are 0.294 and 1.071, so the reduced mass is μ = 1/(0.294 + 1.071) = 0.733. With the electronic permittivity ε = 3.42, the hydrogen model binds an exciton by 13.606 eV × μ/ε² = 851 meV, at a radius of 0.529 Å × ε/μ = 2.5 Å. That radius is under 8 Å, the least at which the model is trusted here, so the number only says that the exciton is tightly bound.

#### As a solar absorber

A film of thickness d with a mirror behind it absorbs the share 1 − exp(−2αd) of each energy in the standard spectrum AM1.5G (ASTM G173, 1000 W/m²), which gives its short-circuit current J. Its dark current is taken as the emission of a perfect absorber with its gap of 2.2463 eV, without spin–orbit coupling, at 300 K: J₀ = 2πq (kT)³ (x² + 2x + 2) exp(−x)/(h³c²) = 3.88e-32 mA/cm², with q the electron's charge and x the gap over kT. So a weak edge lowers the current, and isn't allowed to raise the open-circuit voltage, V = kT ln(J/J₀ + 1)/q. The efficiency is the greatest power on the diode's curve, J × V × the fill factor, over the sunlight's. All the sunlight above the gap would give 9.8 mA/cm² and 17.6%, which is Shockley and Queisser's limit. Defects, reflection and transport are left out.

| Thickness (nm) | J (mA/cm²) | Share of the light above the gap (%) | V (V) | Fill factor | Efficiency (%) |
| --- | --- | --- | --- | --- | --- |
| 50 | 0.13 | 1 | 1.818 | 0.926 | 0.2 |
| 100 | 0.26 | 3 | 1.835 | 0.927 | 0.4 |
| 200 | 0.49 | 5 | 1.851 | 0.927 | 0.8 |
| 500 | 1.10 | 11 | 1.872 | 0.928 | 1.9 |
| 1000 | 1.90 | 19 | 1.886 | 0.928 | 3.3 |
| 2000 | 3.06 | 31 | 1.899 | 0.929 | 5.4 |
| 5000 | 5.00 | 51 | 1.911 | 0.929 | 8.9 |

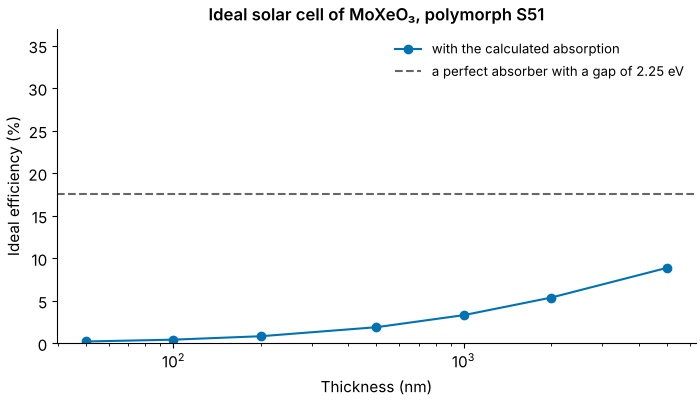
An ideal solar cell's efficiency against the film's thickness, with two passes of the light and a perfect absorber's dark current.

#### Error bars

Each value was found again from the coarser mesh's spectrum, and with the gap raised by its own error bar. Its error bar is the root of the sum of the two changes' squares. That covers the sampling of the Brillouin zone alone. The last column has each value with r²SCAN+rVV10's own gap, and so shows how much it hangs on the functional. Neither covers excitons, local fields or the lattice's motion.

|  | Finer mesh | Coarser mesh | Gap raised by its error bar | ± | With no shift |
| --- | --- | --- | --- | --- | --- |
| Mean electronic permittivity after the shift | 3.424 | 3.425 | 3.421 | 0.003 | 3.681 |
| Least principal permittivity | 3.247 | 3.250 | 3.244 | 0.004 | 3.466 |
| Greatest principal permittivity | 3.704 | 3.706 | 3.700 | 0.004 | 4.003 |
| Mean index at 589 nm | 1.9146 | 1.9147 | 1.9134 | 0.0013 | – |
| Birefringence at 589 nm without local fields | 0.1433 | 0.1429 | 0.1430 | 0.0005 | – |
| Energy at which absorption first reaches 1 per µm (eV) | 3.829 | 3.812 | 3.839 | 0.020 | 3.107 |
| Absorption 0.5 eV above the least direct gap (1/µm) | 0.09 | 0.14 | 0.09 | 0.04 | 0.07 |
| Absorption 1 eV above the least direct gap (1/µm) | 0.31 | 0.26 | 0.31 | 0.05 | 0.23 |
| Ideal solar efficiency of a 500 nm film (%) | 1.90 | 1.98 | 1.87 | 0.09 | 4.72 |
| Ideal solar efficiency of a 2 µm film (%) | 5.39 | 5.48 | 5.30 | 0.13 | 11.12 |
| Solar limit of a perfect absorber with the same gap (%) | 17.61 | 17.61 | 17.39 | 0.22 | 32.02 |
| Reflectance at 589 nm (%) | 9.85 | 9.85 | 9.83 | 0.02 | 11.43 |

The error bar of HSE06's gaps is the 0.0105 eV between its two meshes, and covers the mesh alone.

#### Limits

The shift rests on HSE06. Another hybrid can give another gap, which the error bars don't cover.

The exciton's radius is too small for the hydrogen model, so its binding is only a rough size.

Local fields differ between the axes, so they can change the birefringence by far more than its error bar here. A self-consistent response to a field includes them, and this spectrum doesn't.

HSE06's gap may not have fully settled, since a run with more cycles gives a slightly different one. The error bars don't cover that.



Further known sources of error: the limited number of empty bands; the electrons' incomplete convergence.

## Carrier masses of MoXeO3 (S51)

The bands are VASP's, in r²SCAN, with a Hubbard U where the polymorph has one.

The values are those of state S51, which stands for the polymorph.

### The bands

The cell, in Å, is the one relaxed in r²SCAN+rVV10, with 30 atoms. Tensors below are in its Cartesian frame, directions in square brackets are the nearest short multiples of its vectors, within 8°, and k-points are fractions of its reciprocal vectors.

```
    5.3322     0.0306     0.0061
    2.1811     8.0049     0.0059
    0.8242     3.7930    17.3243
```

The density was found in r²SCAN without spin–orbit coupling, in VASP, with plane waves to 500 eV on a 5×4×2 mesh. rVV10, which serves the forces, is left out.

VASP printed these iterations, with the energy, its change and the residuals:

```
       N       E                     dE             d eps       ncg     rms          rms(c)
DAV:   1    -0.462231158096E+03   -0.46223E+03   -0.61459E+00  8816   0.150E+01    0.601E+00
DAV:   2    -0.461787945463E+03    0.44321E+00   -0.32042E+00 10128   0.162E+01    0.494E+00
DAV:   3    -0.461465310859E+03    0.32263E+00   -0.49166E-01 10112   0.595E+00    0.109E+00
DAV:   4    -0.461475114875E+03   -0.98040E-02   -0.11761E-01  9408   0.134E+00    0.459E-01
DAV:   5    -0.461476014931E+03   -0.90006E-03   -0.44470E-03  9800   0.428E-01    0.237E-01
DAV:   6    -0.461475938375E+03    0.76557E-04   -0.13023E-03  9376   0.250E-01    0.111E-01
DAV:   7    -0.461476134693E+03   -0.19632E-03   -0.44027E-04  7757   0.130E-01    0.447E-02
DAV:   8    -0.461476240615E+03   -0.10592E-03   -0.50962E-05  4048   0.494E-02    0.259E-02
DAV:   9    -0.461476278134E+03   -0.37519E-04   -0.27543E-05  3957   0.351E-02    0.140E-02
DAV:  10    -0.461476302349E+03   -0.24215E-04   -0.21653E-05  3960   0.294E-02    0.767E-03
DAV:  11    -0.461476313413E+03   -0.11064E-04   -0.14514E-05  3957   0.193E-02    0.329E-03
DAV:  12    -0.461476309423E+03    0.39901E-05   -0.78144E-06  3960   0.159E-02
   1 F= -.46147631E+03 E0= -.46147631E+03  d E =-.600948E-21
```

Transport needs the bands' slopes within a few kT of each edge, which a uniform mesh smooths over where a valley is narrow. So the levels were found on an 8×6×4 mesh, and its spacing was then halved, up to three times, wherever a band bends sharply near an edge. That gave 126 distinct k-points, 100 of them on the uniform mesh. 22 valence and 4 conduction bands come within 1.2 eV of the edges, and BoltzTraP2 fitted each by a Fourier series that reaches 128 Å in real space. The density, the levels and the fit took 4407 s on 16 CPUs (Intel Xeon).

These are the levels in eV that VASP returned at those k-points, beginning with the nearest to either edge. V1 is the highest valence level and C1 the lowest conduction level.

| k | V3 | V2 | V1 | C1 | C2 | C3 |
| --- | --- | --- | --- | --- | --- | --- |
| (0, 0, 0) | −1.6784 | −1.6317 | −1.5302 | −0.0292 | −0.0201 | 1.2605 |
| (0, 0, 0.125) | −1.6781 | −1.6317 | −1.5302 | −0.0291 | −0.0201 | 1.2605 |
| (0, 0, 0.25) | −1.6775 | −1.6317 | −1.5303 | −0.0291 | −0.0200 | 1.2606 |
| (0, 0, 0.5) | −1.6766 | −1.6317 | −1.5305 | −0.0291 | −0.0200 | 1.2606 |
| (0, 0, 0.375) | −1.6769 | −1.6317 | −1.5304 | −0.0291 | −0.0201 | 1.2606 |
| (0.062, 0, 0) | −1.6654 | −1.6348 | −1.5333 | 0.0094 | 0.0175 | 1.1419 |
| (0.062, 0, −0.25) | −1.6661 | −1.6347 | −1.5333 | 0.0094 | 0.0176 | 1.1420 |
| (0.062, 0, −0.125) | −1.6659 | −1.6348 | −1.5333 | 0.0094 | 0.0175 | 1.1419 |
| (0.062, 0, 0.125) | −1.6648 | −1.6346 | −1.5334 | 0.0093 | 0.0175 | 1.1420 |
| (0.062, 0, −0.375) | −1.6659 | −1.6346 | −1.5335 | 0.0094 | 0.0175 | 1.1420 |
| (0.062, 0, 0.25) | −1.6646 | −1.6345 | −1.5336 | 0.0094 | 0.0175 | 1.1419 |
| (0.062, 0, 0.5) | −1.6653 | −1.6344 | −1.5336 | 0.0094 | 0.0175 | 1.1420 |
| (0.062, 0, 0.375) | −1.6648 | −1.6344 | −1.5337 | 0.0093 | 0.0176 | 1.1420 |
| (0, 0.083, 0) | −1.6915 | −1.6232 | −1.5406 | −0.0032 | 0.0033 | 1.2224 |
| (0, 0.083, −0.125) | −1.6911 | −1.6231 | −1.5407 | −0.0031 | 0.0032 | 1.2225 |
| (0, 0.083, 0.125) | −1.6914 | −1.6233 | −1.5408 | −0.0032 | 0.0033 | 1.2224 |
| (0, 0.083, −0.25) | −1.6905 | −1.6231 | −1.5408 | −0.0031 | 0.0032 | 1.2224 |
| (0, 0.083, 0.25) | −1.6909 | −1.6234 | −1.5409 | −0.0032 | 0.0033 | 1.2223 |
| (0, 0.083, −0.375) | −1.6899 | −1.6231 | −1.5410 | −0.0031 | 0.0033 | 1.2224 |
| (0, 0.083, 0.375) | −1.6902 | −1.6233 | −1.5411 | −0.0032 | 0.0033 | 1.2223 |
| (0, 0.083, 0.5) | −1.6897 | −1.6232 | −1.5411 | −0.0032 | 0.0033 | 1.2224 |
| (0.125, 0, −0.25) | −1.6541 | −1.6324 | −1.5417 | 0.1183 | 0.1275 | 1.0168 |
| (0.125, 0, 0) | −1.6528 | −1.6325 | −1.5418 | 0.1184 | 0.1275 | 1.0168 |
| (0.125, 0, 0.5) | −1.6543 | −1.6313 | −1.5422 | 0.1183 | 0.1275 | 1.0166 |
| (0.125, 0, 0.25) | −1.6530 | −1.6315 | −1.5423 | 0.1183 | 0.1275 | 1.0166 |
| (0.062, 0.083, 0) | −1.6806 | −1.6206 | −1.5446 | 0.0103 | 0.0111 | 1.2171 |
| (0.062, 0.083, −0.25) | −1.6807 | −1.6204 | −1.5446 | 0.0102 | 0.0110 | 1.2171 |
| (0.062, 0.083, −0.125) | −1.6805 | −1.6206 | −1.5446 | 0.0102 | 0.0110 | 1.2171 |
| (0.062, 0.083, 0.125) | −1.6810 | −1.6205 | −1.5448 | 0.0102 | 0.0110 | 1.2171 |
| (0.062, 0.083, −0.375) | −1.6811 | −1.6202 | −1.5448 | 0.0102 | 0.0110 | 1.2171 |
| (0.062, 0.083, 0.25) | −1.6814 | −1.6203 | −1.5450 | 0.0102 | 0.0110 | 1.2171 |
| (0.062, 0.083, 0.5) | −1.6814 | −1.6201 | −1.5450 | 0.0102 | 0.0110 | 1.2171 |
| (0.062, 0.083, 0.375) | −1.6816 | −1.6201 | −1.5451 | 0.0101 | 0.0110 | 1.2171 |
| (0.25, −0.167, −0.25) | −1.6888 | −1.6428 | −1.5575 | 0.6033 | 0.7190 | 0.7518 |
| (0.25, −0.167, 0) | −1.6884 | −1.6435 | −1.5579 | 0.6032 | 0.7190 | 0.7517 |
| (0.25, −0.167, 0.5) | −1.6892 | −1.6430 | −1.5587 | 0.6032 | 0.7189 | 0.7518 |
| (0.25, −0.167, 0.25) | −1.6887 | −1.6437 | −1.5590 | 0.6031 | 0.7190 | 0.7518 |
| (0.125, −0.167, 0) | −1.6788 | −1.6328 | −1.5594 | 0.2990 | 0.3207 | 0.7984 |
| (0.125, −0.167, −0.25) | −1.6784 | −1.6336 | −1.5597 | 0.2990 | 0.3208 | 0.7984 |
| (0.125, −0.167, 0.25) | −1.6778 | −1.6332 | −1.5600 | 0.2990 | 0.3207 | 0.7984 |
| (0.125, −0.167, 0.5) | −1.6774 | −1.6340 | −1.5603 | 0.2990 | 0.3207 | 0.7985 |
| (0.25, 0, −0.25) | −1.6789 | −1.6002 | −1.5661 | 0.4924 | 0.5127 | 0.8413 |
| (0.375, −0.167, −0.25) | −1.7025 | −1.6345 | −1.5665 | 0.6180 | 0.8782 | 1.1896 |
| (0.25, 0, 0) | −1.6772 | −1.6004 | −1.5668 | 0.4923 | 0.5127 | 0.8414 |
| (0, 0.167, 0) | −1.7005 | −1.6149 | −1.5671 | 0.0685 | 0.0746 | 1.1564 |
| (0.25, 0, 0.5) | −1.6795 | −1.5997 | −1.5672 | 0.4924 | 0.5127 | 0.8412 |
| (0, 0.167, −0.25) | −1.7000 | −1.6150 | −1.5673 | 0.0685 | 0.0745 | 1.1563 |
| (0.375, −0.167, 0.5) | −1.7001 | −1.6345 | −1.5673 | 0.6181 | 0.8782 | 1.1895 |
| (0, 0.167, 0.25) | −1.7010 | −1.6152 | −1.5675 | 0.0685 | 0.0746 | 1.1564 |
| (0, 0.167, 0.5) | −1.7006 | −1.6153 | −1.5677 | 0.0685 | 0.0745 | 1.1564 |
| (0.25, 0, 0.25) | −1.6777 | −1.5998 | −1.5679 | 0.4924 | 0.5127 | 0.8413 |
| (0.375, −0.167, 0) | −1.7033 | −1.6359 | −1.5682 | 0.6182 | 0.8781 | 1.1896 |
| (0.375, −0.167, 0.25) | −1.7011 | −1.6360 | −1.5690 | 0.6183 | 0.8781 | 1.1895 |
| (0.375, 0.167, 0.5) | −1.6756 | −1.6452 | −1.5708 | 0.7734 | 0.8493 | 0.9457 |
| (0.375, 0.167, −0.25) | −1.6743 | −1.6452 | −1.5723 | 0.7734 | 0.8494 | 0.9457 |
| (0.375, 0.167, 0.25) | −1.6751 | −1.6451 | −1.5728 | 0.7734 | 0.8493 | 0.9457 |
| (0.5, 0.167, 0.5) | −1.6843 | −1.6349 | −1.5737 | 0.7602 | 0.9306 | 1.2072 |
| (0.375, 0.167, 0) | −1.6736 | −1.6451 | −1.5744 | 0.7734 | 0.8494 | 0.9457 |
| (0.5, 0.167, 0.25) | −1.6873 | −1.6346 | −1.5750 | 0.7601 | 0.9304 | 1.2072 |
| (0.5, 0.167, −0.25) | −1.6834 | −1.6361 | −1.5762 | 0.7603 | 0.9305 | 1.2072 |
| (0.25, 0.167, 0.5) | −1.6809 | −1.6278 | −1.5764 | 0.3675 | 0.4150 | 1.0683 |
| (0.25, 0.167, 0.25) | −1.6793 | −1.6277 | −1.5774 | 0.3675 | 0.4150 | 1.0685 |
| (0.5, 0.167, 0) | −1.6864 | −1.6359 | −1.5775 | 0.7603 | 0.9303 | 1.2072 |
| (0.25, 0.167, −0.25) | −1.6793 | −1.6274 | −1.5776 | 0.3675 | 0.4150 | 1.0684 |
| (0.125, 0.167, 0.5) | −1.6726 | −1.6064 | −1.5781 | 0.0989 | 0.1195 | 1.2074 |
| (0.125, 0.167, −0.25) | −1.6723 | −1.6067 | −1.5781 | 0.0989 | 0.1195 | 1.2073 |
| (0.125, 0.167, 0) | −1.6717 | −1.6067 | −1.5783 | 0.0988 | 0.1196 | 1.2073 |
| (0.125, 0.167, 0.25) | −1.6720 | −1.6063 | −1.5783 | 0.0988 | 0.1196 | 1.2074 |
| (0.25, 0.167, 0) | −1.6777 | −1.6273 | −1.5786 | 0.3674 | 0.4150 | 1.0685 |
| (0.375, 0, 0.5) | −1.7047 | −1.5959 | −1.5850 | 0.8182 | 0.9466 | 0.9761 |
| (0.375, 0, −0.25) | −1.7048 | −1.5951 | −1.5856 | 0.8183 | 0.9467 | 0.9763 |
| (0.375, 0, 0.25) | −1.7056 | −1.5963 | −1.5872 | 0.8183 | 0.9467 | 0.9761 |
| (0.375, 0, 0) | −1.7056 | −1.5953 | −1.5881 | 0.8182 | 0.9467 | 0.9761 |
| (0.375, 0.333, 0.5) | −1.6704 | −1.6627 | −1.5900 | 0.6096 | 0.7488 | 0.9397 |
| (0.375, 0.333, −0.25) | −1.6692 | −1.6638 | −1.5902 | 0.6096 | 0.7488 | 0.9397 |
| (0.5, 0.333, 0.5) | −1.6791 | −1.6529 | −1.5912 | 0.6650 | 0.9129 | 0.9251 |
| (0.5, 0.333, −0.25) | −1.6786 | −1.6521 | −1.5917 | 0.6650 | 0.9129 | 0.9251 |
| (0.25, 0.333, 0.5) | −1.6754 | −1.6417 | −1.5921 | 0.3723 | 0.4265 | 1.1795 |
| (0.375, 0.333, 0.25) | −1.6680 | −1.6603 | −1.5924 | 0.6096 | 0.7488 | 0.9396 |
| (0.375, 0.333, 0) | −1.6667 | −1.6614 | −1.5927 | 0.6096 | 0.7488 | 0.9397 |
| (0.375, −0.333, 0.5) | −1.6831 | −1.6611 | −1.5929 | 0.4790 | 0.7797 | 1.2102 |
| (0.25, 0.333, −0.25) | −1.6757 | −1.6433 | −1.5931 | 0.3723 | 0.4264 | 1.1795 |
| (0.25, 0.333, 0.25) | −1.6743 | −1.6400 | −1.5933 | 0.3723 | 0.4265 | 1.1794 |
| (0.5, 0, 0.5) | −1.6958 | −1.5973 | −1.5933 | 0.8850 | 0.8857 | 1.4452 |
| (0.5, 0, 0.25) | −1.6977 | −1.5998 | −1.5934 | 0.8851 | 0.8856 | 1.4452 |
| (0.5, 0.333, 0.25) | −1.6778 | −1.6530 | −1.5936 | 0.6651 | 0.9127 | 0.9251 |
| (0.375, −0.333, 0.25) | −1.6830 | −1.6622 | −1.5937 | 0.4791 | 0.7796 | 1.2102 |
| (0.375, −0.333, −0.25) | −1.6838 | −1.6631 | −1.5937 | 0.4791 | 0.7798 | 1.2102 |
| (0.5, 0, 0) | −1.6995 | −1.6023 | −1.5938 | 0.8852 | 0.8854 | 1.4452 |
| (0.125, 0.333, 0.5) | −1.6649 | −1.6560 | −1.5940 | 0.2393 | 0.2700 | 1.3016 |
| (0.5, 0.333, 0) | −1.6771 | −1.6522 | −1.5941 | 0.6651 | 0.9128 | 0.9252 |
| (0.125, 0.333, 0.25) | −1.6638 | −1.6552 | −1.5943 | 0.2393 | 0.2700 | 1.3016 |
| (0.125, 0.333, −0.25) | −1.6654 | −1.6563 | −1.5943 | 0.2393 | 0.2700 | 1.3018 |
| (0.25, 0.333, 0) | −1.6745 | −1.6417 | −1.5943 | 0.3723 | 0.4264 | 1.1795 |
| (0.375, −0.333, 0) | −1.6833 | −1.6645 | −1.5944 | 0.4791 | 0.7796 | 1.2102 |
| (0.125, 0.333, 0) | −1.6644 | −1.6555 | −1.5945 | 0.2392 | 0.2700 | 1.3017 |
| (0, 0.333, −0.25) | −1.7095 | −1.6437 | −1.5980 | 0.3099 | 0.3412 | 0.9359 |
| (0, 0.333, 0) | −1.7095 | −1.6422 | −1.5984 | 0.3098 | 0.3412 | 0.9359 |
| (0, 0.333, 0.5) | −1.7096 | −1.6442 | −1.5987 | 0.3100 | 0.3411 | 0.9359 |
| (0.25, −0.333, 0) | −1.6889 | −1.6820 | −1.5989 | 0.4490 | 0.7109 | 1.0189 |
| (0.25, −0.333, −0.25) | −1.6880 | −1.6831 | −1.5990 | 0.4490 | 0.7110 | 1.0189 |
| (0, 0.333, 0.25) | −1.7096 | −1.6426 | −1.5991 | 0.3099 | 0.3413 | 0.9358 |
| (0.25, −0.333, 0.25) | −1.6884 | −1.6828 | −1.5992 | 0.4491 | 0.7109 | 1.0189 |
| (0.25, −0.333, 0.5) | −1.6879 | −1.6835 | −1.5993 | 0.4490 | 0.7109 | 1.0189 |
| (0.125, −0.333, 0) | −1.6890 | −1.6385 | −1.6106 | 0.6021 | 0.6167 | 0.6345 |
| (0.125, −0.333, 0.25) | −1.6891 | −1.6389 | −1.6110 | 0.6021 | 0.6168 | 0.6344 |
| (0.125, −0.333, −0.25) | −1.6886 | −1.6389 | −1.6117 | 0.6021 | 0.6168 | 0.6345 |
| (0.125, −0.333, 0.5) | −1.6888 | −1.6393 | −1.6121 | 0.6021 | 0.6168 | 0.6345 |
| (0.125, 0.5, 0) | −1.6920 | −1.6469 | −1.6190 | 0.4375 | 0.5232 | 0.9740 |
| (0.125, 0.5, −0.25) | −1.6920 | −1.6481 | −1.6190 | 0.4375 | 0.5232 | 0.9741 |
| (0.125, 0.5, 0.25) | −1.6910 | −1.6468 | −1.6194 | 0.4374 | 0.5232 | 0.9741 |
| (0.125, 0.5, 0.5) | −1.6910 | −1.6479 | −1.6194 | 0.4374 | 0.5232 | 0.9741 |
| (0, 0.5, 0) | −1.7297 | −1.6225 | −1.6218 | 0.6218 | 0.6304 | 0.6887 |
| (0, 0.5, 0.25) | −1.7295 | −1.6237 | −1.6218 | 0.6219 | 0.6305 | 0.6886 |
| (0, 0.5, 0.5) | −1.7293 | −1.6244 | −1.6222 | 0.6219 | 0.6305 | 0.6886 |
| (0.25, 0.5, 0.5) | −1.6791 | −1.6472 | −1.6238 | 0.4031 | 0.5357 | 1.2504 |
| (0.25, 0.5, 0.25) | −1.6780 | −1.6466 | −1.6243 | 0.4032 | 0.5358 | 1.2504 |
| (0.25, 0.5, −0.25) | −1.6791 | −1.6503 | −1.6246 | 0.4031 | 0.5357 | 1.2504 |
| (0.25, 0.5, 0) | −1.6779 | −1.6497 | −1.6252 | 0.4031 | 0.5358 | 1.2504 |
| (0.375, 0.5, 0.5) | −1.6812 | −1.6376 | −1.6274 | 0.4845 | 0.7194 | 1.0206 |
| (0.375, 0.5, 0.25) | −1.6816 | −1.6360 | −1.6278 | 0.4845 | 0.7194 | 1.0205 |
| (0.375, 0.5, −0.25) | −1.6800 | −1.6386 | −1.6292 | 0.4845 | 0.7195 | 1.0206 |
| (0.375, 0.5, 0) | −1.6799 | −1.6361 | −1.6304 | 0.4846 | 0.7194 | 1.0205 |
| (0.5, 0.5, 0.25) | −1.6667 | −1.6395 | −1.6345 | 0.7114 | 0.7160 | 0.9289 |
| (0.5, 0.5, 0.5) | −1.6679 | −1.6407 | −1.6345 | 0.7115 | 0.7160 | 0.9289 |
| (0.5, 0.5, 0) | −1.6653 | −1.6365 | −1.6365 | 0.7114 | 0.7160 | 0.9289 |

BoltzTraP2 returned −1.5302 eV for the valence band's top and −0.0292 eV for the conduction band's bottom. Their difference is a gap of 1.501 eV, against 1.502 eV in the run that relaxed the cell, which had rVV10 and other settings. A semilocal gap is too narrow, and a hybrid functional widens it by mixing in exact exchange. In separate runs in our DFT code, the dielectric-dependent hybrid of r²SCAN made this state's gap 1.892 eV wider than r²SCAN did, so for transport the two sides were moved that much further apart. That matters only for carriers that heat excites across it, and leaves the masses as they are.

A series can swing between its points, so 28 further k-points beside the edges were calculated and kept out of the fit:

| k | V1 calculated | V1 fitted | C1 calculated | C1 fitted |
| --- | --- | --- | --- | --- |
| (0.004, −0.012, −0.011) | −1.5304 | −1.5304 | −0.0283 | −0.0284 |
| (−0.02, −0.009, 0.028) | −1.5306 | −1.5306 | −0.0259 | −0.0257 |
| (−0.012, 0.032, −0.071) | −1.5318 | −1.5317 | −0.0220 | −0.0225 |
| (−0.051, 0.059, 0.057) | −1.5364 | −1.5368 | 0.0235 | 0.0211 |
| (0.004, −0.012, 0.239) | −1.5305 | −1.5305 | −0.0283 | −0.0283 |
| (−0.02, −0.009, 0.278) | −1.5308 | −1.5306 | −0.0258 | −0.0257 |
| (−0.012, 0.032, 0.179) | −1.5319 | −1.5318 | −0.0220 | −0.0225 |
| (−0.051, 0.059, 0.307) | −1.5366 | −1.5370 | 0.0235 | 0.0211 |
| (0.004, −0.012, 0.489) | −1.5307 | −1.5307 | −0.0283 | −0.0283 |
| (−0.02, −0.009, −0.472) | −1.5309 | −1.5309 | −0.0258 | −0.0257 |
| (−0.012, 0.032, 0.429) | −1.5321 | −1.5320 | −0.0220 | −0.0225 |
| (−0.051, 0.059, −0.443) | −1.5368 | −1.5372 | 0.0236 | 0.0211 |
| (0.004, 0.155, −0.011) | −1.5631 | −1.5635 | 0.0535 | 0.0548 |
| (−0.02, 0.158, 0.028) | −1.5630 | −1.5637 | 0.0781 | 0.0753 |
| (−0.012, 0.199, −0.071) | −1.5771 | −1.5750 | 0.1186 | 0.1116 |
| (−0.051, 0.226, 0.057) | −1.5831 | −1.5793 | 0.2191 | 0.2167 |
| (0.004, 0.155, 0.239) | −1.5635 | −1.5638 | 0.0535 | 0.0548 |
| (−0.02, 0.158, 0.278) | −1.5634 | −1.5641 | 0.0781 | 0.0753 |
| (−0.012, 0.199, 0.179) | −1.5775 | −1.5753 | 0.1187 | 0.1116 |
| (−0.051, 0.226, 0.307) | −1.5839 | −1.5798 | 0.2191 | 0.2168 |
| (0.129, −0.012, −0.011) | −1.5417 | −1.5416 | 0.1340 | 0.1334 |
| (0.105, −0.009, 0.028) | −1.5384 | −1.5383 | 0.0818 | 0.0821 |
| (0.113, 0.032, −0.071) | −1.5427 | −1.5434 | 0.0787 | 0.0788 |
| (0.074, 0.059, 0.057) | −1.5408 | −1.5412 | 0.0166 | 0.0165 |
| (0.129, −0.012, 0.239) | −1.5422 | −1.5421 | 0.1340 | 0.1333 |
| (0.105, −0.009, 0.278) | −1.5388 | −1.5387 | 0.0818 | 0.0820 |
| (0.113, 0.032, 0.179) | −1.5432 | −1.5438 | 0.0787 | 0.0787 |
| (0.074, 0.059, 0.307) | −1.5411 | −1.5415 | 0.0165 | 0.0164 |

Over all the bands, weighted by how near each level is to its edge, the root mean square miss is 2.4 meV. The series doesn't overshoot the calculated edges.

### Valleys and band edges

A valley is a minimum of a band's distance from the gap. Minima with a barrier of under 15 meV between them count as one valley, which is placed at a point of symmetry if it holds one, and its depth is that of its lowest point. These lie within 0.3 eV of their edge. Copies are those that symmetry makes, less any that are joined in that way, and more copies or bands hold more carriers at the same energy.

| Carriers | k | Depth (eV) | Copies | Bands |
| --- | --- | --- | --- | --- |
| holes | (0, 0, 0) | 0.000 | 1 | 1 |
| holes | (0.5, 0, 0.5) | 0.065 | 1 | 1 |
| holes | (0.125, 0, 0.083) | 0.122 | 2 | 1 |
| holes | (0.5, 0.5, 0.5) | 0.154 | 1 | 1 |
| holes | (0.5, 0, 0) | 0.210 | 1 | 1 |
| holes | (0.361, −0.229, 0.25) | 0.245 | 2 | 1 |
| holes | (0.375, 0.188, −0.25) | 0.248 | 2 | 1 |
| electrons | (0, 0, 0) | 0.000 | 1 | 2 |

The highest valence band is 0.11 eV wide among the calculated points, and the lowest conduction band 0.91 eV.

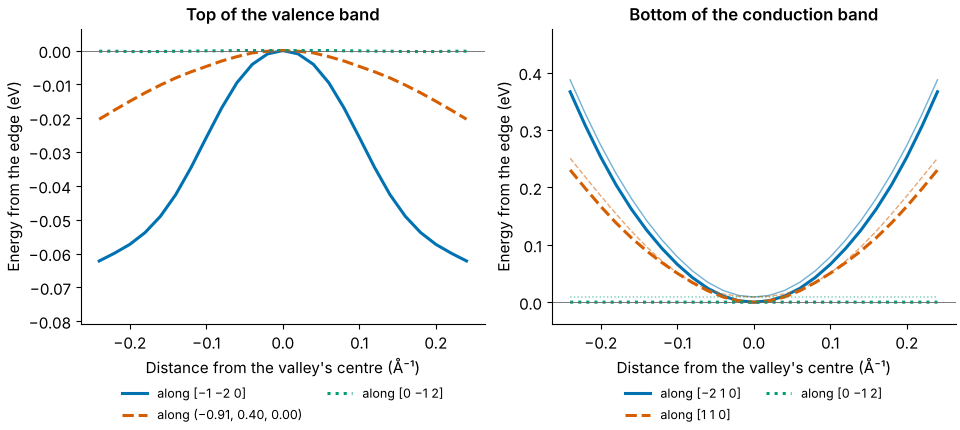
The interpolated bands of MoXeO3 (S51) near each edge, in r²SCAN, along the three principal axes of that side's conductivity. Thick lines are the band at the edge, and thin ones any of the next three that come into view. The two panels have their own scales.

The band at the holes' edge, in eV from that edge, through k = (0, 0, 0):

| Distance (Å⁻¹) | Along [−1 −2 0] | Along (−0.91, 0.40, 0.00) | Along [0 −1 2] |
| --- | --- | --- | --- |
| −0.24 | −0.0622 | −0.0203 | −0.0002 |
| −0.22 | −0.0599 | −0.0176 | −0.0002 |
| −0.20 | −0.0573 | −0.0150 | −0.0003 |
| −0.18 | −0.0538 | −0.0125 | −0.0003 |
| −0.16 | −0.0490 | −0.0102 | −0.0003 |
| −0.14 | −0.0426 | −0.0081 | −0.0002 |
| −0.12 | −0.0346 | −0.0063 | −0.0002 |
| −0.10 | −0.0257 | −0.0047 | −0.0001 |
| −0.08 | −0.0170 | −0.0031 | −0.0001 |
| −0.06 | −0.0095 | −0.0018 | 0.0000 |
| −0.04 | −0.0041 | −0.0007 | 0.0000 |
| −0.02 | −0.0010 | −0.0002 | 0.0000 |
| 0.00 | 0.0000 | 0.0000 | 0.0000 |
| 0.02 | −0.0010 | −0.0002 | 0.0000 |
| 0.04 | −0.0041 | −0.0007 | 0.0000 |
| 0.06 | −0.0095 | −0.0018 | 0.0000 |
| 0.08 | −0.0170 | −0.0031 | −0.0001 |
| 0.10 | −0.0257 | −0.0047 | −0.0001 |
| 0.12 | −0.0346 | −0.0063 | −0.0002 |
| 0.14 | −0.0426 | −0.0081 | −0.0002 |
| 0.16 | −0.0490 | −0.0102 | −0.0003 |
| 0.18 | −0.0538 | −0.0125 | −0.0003 |
| 0.20 | −0.0573 | −0.0150 | −0.0003 |
| 0.22 | −0.0599 | −0.0176 | −0.0002 |
| 0.24 | −0.0622 | −0.0203 | −0.0002 |

Its rise is its mean move away from the gap at ±0.04 Å⁻¹, and a parabola has m/mₑ = 3.81 eV Å² × k² over that rise. These masses are the fitted series' at this one point, and the next section's average over all the warm carriers. A rise that is smaller than the fit's miss of 2.4 meV gives only a rough one.

| Along | Rise (meV) | Mass (mₑ) |
| --- | --- | --- |
| [−1 −2 0] | 4.10 | 1.5 |
| (−0.91, 0.40, 0.00) | 0.70 | 8.7 |
| [0 −1 2] | 0.00 | flat |

The band at the electrons' edge, in eV from that edge, through k = (0, 0, 0):

| Distance (Å⁻¹) | Along [−2 1 0] | Along [1 1 0] | Along [0 −1 2] |
| --- | --- | --- | --- |
| −0.24 | 0.3667 | 0.2305 | 0.0001 |
| −0.22 | 0.3074 | 0.1981 | 0.0001 |
| −0.20 | 0.2529 | 0.1670 | 0.0001 |
| −0.18 | 0.2045 | 0.1382 | 0.0001 |
| −0.16 | 0.1623 | 0.1123 | 0.0001 |
| −0.14 | 0.1256 | 0.0893 | 0.0001 |
| −0.12 | 0.0937 | 0.0689 | 0.0001 |
| −0.10 | 0.0660 | 0.0505 | 0.0001 |
| −0.08 | 0.0427 | 0.0340 | 0.0001 |
| −0.06 | 0.0240 | 0.0199 | 0.0001 |
| −0.04 | 0.0106 | 0.0090 | 0.0001 |
| −0.02 | 0.0026 | 0.0023 | 0.0000 |
| 0.00 | 0.0000 | 0.0000 | 0.0000 |
| 0.02 | 0.0026 | 0.0023 | 0.0000 |
| 0.04 | 0.0106 | 0.0090 | 0.0001 |
| 0.06 | 0.0240 | 0.0199 | 0.0001 |
| 0.08 | 0.0427 | 0.0340 | 0.0001 |
| 0.10 | 0.0660 | 0.0505 | 0.0001 |
| 0.12 | 0.0937 | 0.0689 | 0.0001 |
| 0.14 | 0.1256 | 0.0893 | 0.0001 |
| 0.16 | 0.1623 | 0.1123 | 0.0001 |
| 0.18 | 0.2045 | 0.1382 | 0.0001 |
| 0.20 | 0.2529 | 0.1670 | 0.0001 |
| 0.22 | 0.3074 | 0.1981 | 0.0001 |
| 0.24 | 0.3667 | 0.2305 | 0.0001 |

Its rises and masses are found in the same way.

| Along | Rise (meV) | Mass (mₑ) |
| --- | --- | --- |
| [−2 1 0] | 10.60 | 0.58 |
| [1 1 0] | 9.00 | 0.68 |
| [0 −1 2] | 0.10 | flat |

### Effective masses

The mass that counts for conduction averages over every valley and band that the carriers occupy. With one time τ between collisions, σ = ne²τ/m, so the calculated σ/τ and n give the tensor 1/m without any knowledge of τ.

For holes at 300 K, BoltzTraP2 returned these densities and conductivities, with σ/τ in 10¹⁶ S/(m s):

| Fermi level into the band (eV) | Holes per cm³ | xx | xy | xz | yy | yz | zz |
| --- | --- | --- | --- | --- | --- | --- | --- |
| −0.280 | 1.04×10¹⁶ | 0.0020 | 0.0028 | 0.0000 | 0.0071 | 0.0000 | 0.0000 |
| −0.260 | 2.25×10¹⁶ | 0.0044 | 0.0060 | 0.0000 | 0.0154 | 0.0000 | 0.0000 |
| −0.240 | 4.88×10¹⁶ | 0.0096 | 0.0130 | 0.0000 | 0.0333 | 0.0000 | 0.0001 |
| −0.220 | 1.06×10¹⁷ | 0.0207 | 0.0282 | 0.0001 | 0.0722 | 0.0001 | 0.0002 |
| −0.200 | 2.29×10¹⁷ | 0.0449 | 0.0611 | 0.0002 | 0.1565 | 0.0002 | 0.0004 |
| −0.180 | 4.97×10¹⁷ | 0.0973 | 0.1325 | 0.0003 | 0.3391 | 0.0004 | 0.0009 |
| −0.160 | 1.08×10¹⁸ | 0.2107 | 0.2871 | 0.0008 | 0.7347 | 0.0010 | 0.0020 |
| −0.140 | 2.33×10¹⁸ | 0.4561 | 0.6214 | 0.0016 | 1.5906 | 0.0021 | 0.0043 |
| −0.120 | 5.05×10¹⁸ | 0.9855 | 1.3430 | 0.0035 | 3.4389 | 0.0045 | 0.0092 |
| −0.100 | 1.09×10¹⁹ | 2.1217 | 2.8926 | 0.0076 | 7.4120 | 0.0096 | 0.0199 |
| −0.080 | 2.35×10¹⁹ | 4.5329 | 6.1856 | 0.0163 | 15.8729 | 0.0206 | 0.0428 |
| −0.060 | 5.01×10¹⁹ | 9.5300 | 13.0294 | 0.0344 | 33.5400 | 0.0434 | 0.0911 |

Between those rows, the 1.0×10¹⁷ holes per cm³ of a net doping of 10¹⁷ have this σ/τ, in the same unit:

```
    0.019582     0.026675     0.000070
    0.026675     0.068268     0.000088
    0.000070     0.000088     0.000183
```

Dividing by ne²/mₑ = 0.2818, also in that unit, gives 1/m in 1/mₑ:

```
    0.06949     0.09466     0.00025
    0.09466     0.24226     0.00031
    0.00025     0.00031     0.00065
```

Its principal masses are 3.5 along [1 2 0], over 30 along (0.91, −0.40, 0.00) and over 30 along [0 −1 2]. The conductivity mass of grains side by side is their harmonic mean, 9.60 mₑ. The Fermi level lies 0.221 eV from the edge, inside the gap, where one parabolic band of free electrons would hold 4.78×10¹⁵ per cm³. The density-of-states mass is therefore (1.00×10¹⁷/4.78×10¹⁵)^(2/3) = 7.59 mₑ.

With four different tenths of the k-points left out of the fit, though never the two at the edges, the conductivity mass is 9.751, 9.703, 9.820 and 9.856. Its largest change, 0.25 mₑ, is taken as the error from the sampling.

For electrons at 300 K, BoltzTraP2 returned these densities and conductivities, with σ/τ in 10¹⁶ S/(m s):

| Fermi level into the band (eV) | Electrons per cm³ | xx | xy | xz | yy | yz | zz |
| --- | --- | --- | --- | --- | --- | --- | --- |
| −0.220 | 1.44×10¹⁶ | 0.0615 | −0.0118 | 0.0001 | 0.0594 | 0.0000 | 0.0000 |
| −0.200 | 3.13×10¹⁶ | 0.1333 | −0.0255 | 0.0001 | 0.1287 | 0.0000 | 0.0000 |
| −0.180 | 6.78×10¹⁶ | 0.2889 | −0.0553 | 0.0003 | 0.2788 | 0.0001 | 0.0000 |
| −0.160 | 1.47×10¹⁷ | 0.6260 | −0.1198 | 0.0007 | 0.6041 | 0.0001 | 0.0000 |
| −0.140 | 3.18×10¹⁷ | 1.3555 | −0.2594 | 0.0014 | 1.3081 | 0.0003 | 0.0000 |
| −0.120 | 6.87×10¹⁷ | 2.9315 | −0.5611 | 0.0031 | 2.8290 | 0.0006 | 0.0000 |
| −0.100 | 1.48×10¹⁸ | 6.3231 | −1.2108 | 0.0067 | 6.1018 | 0.0012 | 0.0001 |
| −0.080 | 3.18×10¹⁸ | 13.5624 | −2.6000 | 0.0143 | 13.0866 | 0.0027 | 0.0002 |
| −0.060 | 6.75×10¹⁸ | 28.7516 | −5.5244 | 0.0303 | 27.7384 | 0.0057 | 0.0003 |
| −0.040 | 1.40×10¹⁹ | 59.5483 | −11.4925 | 0.0628 | 57.4284 | 0.0116 | 0.0007 |
| −0.020 | 2.79×10¹⁹ | 118.1640 | −22.9832 | 0.1245 | 113.8610 | 0.0229 | 0.0013 |
| 0.000 | 5.18×10¹⁹ | 218.8910 | −43.0761 | 0.2305 | 210.5330 | 0.0416 | 0.0025 |
| +0.020 | 8.83×10¹⁹ | 369.9980 | −73.8778 | 0.3892 | 354.5800 | 0.0686 | 0.0044 |

Between those rows, the 1.0×10¹⁷ electrons per cm³ of a net doping of 10¹⁷ have this σ/τ, in the same unit:

```
    0.4265    -0.0816     0.0004
   -0.0816     0.4115     0.0001
    0.0004     0.0001     0.0000
```

Dividing by ne²/mₑ = 0.2818, also in that unit, gives 1/m in 1/mₑ:

```
    1.513    -0.290     0.002
   -0.290     1.460     0.000
    0.002     0.000     0.000
```

Its principal masses are 0.56 along [2 −1 0], 0.84 along [1 1 0] and over 30 along [0 −1 2]. The conductivity mass of grains side by side is their harmonic mean, 1.01 mₑ. The Fermi level lies 0.170 eV from the edge, inside the gap, where one parabolic band of free electrons would hold 3.50×10¹⁶ per cm³. The density-of-states mass is therefore (1.00×10¹⁷/3.50×10¹⁶)^(2/3) = 2.01 mₑ.

With four different tenths of the k-points left out of the fit, though never the two at the edges, the conductivity mass is 1.019, 1.009, 1.032 and 1.007. Its largest change, 0.023 mₑ, is taken as the error from the sampling. BoltzTraP2's four fits and sums, for both carriers, took 32 s on 4 CPUs (Intel Xeon).

Hotter carriers reach further from the edge, where a band is no longer a parabola and other valleys begin:

| Carriers | T (K) | Lightest | Middle | Heaviest | Conductivity mass | Density-of-states mass |
| --- | --- | --- | --- | --- | --- | --- |
| holes | 300 | 3.52 | over 30 | over 30 | 9.60 | 7.59 |
| holes | 600 | 7.39 | over 30 | over 30 | 19.0 | 8.10 |
| holes | 900 | 12.0 | over 30 | over 30 | 29.0 | 8.02 |
| electrons | 300 | 0.563 | 0.836 | over 30 | 1.01 | 2.01 |
| electrons | 600 | 0.584 | 0.912 | over 30 | 1.07 | 1.72 |
| electrons | 900 | 0.596 | 0.987 | over 30 | 1.11 | 1.56 |

### The undoped crystal

A band holds carriers as N = 2(m kT/2πħ²)^(3/2) levels at its edge would, with m the density-of-states mass above. Heat then excites nᵢ = √(N_c N_v) exp(−E_g/2kT) of each kind. The gap is 1.501 + 1.892 = 3.393 eV, with the correction from the dielectric-dependent hybrid of r²SCAN, and is kept at its value for atoms at rest. Hybrids differ in how much exact exchange they mix in, and so in the gap. In the calculation of this polymorph's optics, HSE06 widens it by 2.246 − 1.507 = 0.739 eV. That would multiply nᵢ at 300 K by exp((1.892 − 0.739) eV/2kT), which is about 4.8×10⁹, and shows how uncertain nᵢ is.

| T (K) | N_c (per cm³) | N_v (per cm³) | E_g/2kT | nᵢ (per cm³) | Fermi level above the valence top (eV) |
| --- | --- | --- | --- | --- | --- |
| 300 | 7.16×10¹⁹ | 5.25×10²⁰ | 65.62 | 6.13×10⁻⁹ | 1.722 |
| 600 | 1.60×10²⁰ | 1.64×10²¹ | 32.81 | 2.87×10⁶ | 1.757 |
| 900 | 2.54×10²⁰ | 2.96×10²¹ | 21.87 | 2.74×10¹¹ | 1.792 |

### The Hall effect

With one kind of carrier alone, a Hall measurement gives n/r in place of the carriers' density n. With one time between collisions, the factor r is 1 for a single parabolic band, and departs from it where bands are warped or where light and heavy carriers conduct together. The sums were taken on a mesh of 99×63×27. For each carrier, S is the sum of v²(−∂f/∂E) along an axis, in 1/mₑ, and A is that of the slopes times the band's curvature in the plane of two axes, in 1/mₑ². For a field along axis 3, r₃ = A₁₂/(S₁S₂), and likewise for the others. None is given where the carriers would have to move along an axis with a mass over 3, since they would hop. A time that changes with energy would raise r. The fit and these sums took 13 s on 16 CPUs (AMD EPYC).

For electrons, axes 1, 2 and 3 lie along [−2 1 0], [1 1 0] and [0 −1 2].

| T (K) | Per cm³ | S₁ | S₂ | S₃ | A₂₃ | A₁₃ | A₁₂ | r₃ |
| --- | --- | --- | --- | --- | --- | --- | --- | --- |
| 300 | 10¹⁷ | 1.776 | 1.195 | 1.517×10⁻⁵ | 3.463×10⁻⁶ | 9.083×10⁻⁶ | 2.121 | 1.00 |
| 300 | 10¹⁹ | 1.774 | 1.191 | 1.512×10⁻⁵ | 2.927×10⁻⁶ | 8.380×10⁻⁶ | 2.112 | 1.00 |
| 300 | 10²⁰ | 1.749 | 1.152 | 1.604×10⁻⁵ | 7.178×10⁻⁷ | 5.791×10⁻⁶ | 2.018 | 1.00 |
| 600 | 10¹⁷ | 1.713 | 1.096 | 1.419×10⁻⁵ | 4.352×10⁻⁶ | 1.016×10⁻⁵ | 1.881 | 1.00 |
| 600 | 10¹⁹ | 1.711 | 1.093 | 1.416×10⁻⁵ | 4.381×10⁻⁶ | 1.020×10⁻⁵ | 1.875 | 1.00 |
| 600 | 10²⁰ | 1.695 | 1.068 | 1.379×10⁻⁵ | 4.975×10⁻⁶ | 1.090×10⁻⁵ | 1.814 | 1.00 |
| 900 | 10¹⁷ | 1.679 | 1.013 | 1.208×10⁻⁵ | 5.483×10⁻⁶ | 9.676×10⁻⁶ | 1.707 | 1.00 |
| 900 | 10¹⁹ | 1.678 | 1.010 | 1.203×10⁻⁵ | 5.519×10⁻⁶ | 9.679×10⁻⁶ | 1.703 | 1.00 |
| 900 | 10²⁰ | 1.669 | 0.9897 | 1.148×10⁻⁵ | 5.860×10⁻⁶ | 9.659×10⁻⁶ | 1.658 | 1.00 |

### Limits

A mass's error bar is its largest change when a tenth of the k-points is left out of the fit. That covers the sampling alone, and not the functional or the model. Along [0 −1 2] the electrons' mass is over 3, so their motion that way would be by hopping, and band transport's values along it aren't to be believed. Two of the holes' bands meet within 0.1 eV of the edge. The series rounds such a crossing, which can move the mass by more than its error bar. Two of the electrons' bands meet within 0.1 eV of the edge. The series rounds such a crossing, which can move the mass by more than its error bar. Spin–orbit coupling is left out of S51, though heavy elements make up much of a band edge in the run that relaxed the cell, so that side's mass is uncertain. No Boltzmann mobility is given for holes. The holes' conductivity mass is over 3 electron masses, so they would go only about an atomic spacing between collisions, and band transport doesn't describe them. No Boltzmann mobility is given for electrons. It would need the static permittivity and the elastic constants of this cell from DFT. Whether the crystal can be doped is a question for its defects.

## Thermoelectric transport in MoXeO3 (S51)

The bands are VASP's, in r²SCAN, with a Hubbard U where the polymorph has one.

The values are those of state S51, which stands for the polymorph. The bands, and any rates of scattering, are those of the calculation of the carriers.

### From the bands alone

The Seebeck coefficient S is the mean entropy that a carrier takes with it, over its charge. It depends on how the time between collisions changes with energy, and not on its size, so with few carriers, all of one kind, the bands nearly settle it. Rigid bands are filled to each doping. Two simple models show how much it hangs on the scattering: one time for all carriers, and a rate in proportion to the density of states, as sound waves give. σ/τ is the conductivity for each second of that one time. A mean S is tr(σS)/tr σ, in which each direction counts by its conductivity, so off-diagonal terms can put it outside the three entries shown. The second model's rate can turn the sign of S, which is that model's doing and no prediction. Where heat excites about as many carriers as the doping gives, electrons and holes cancel in S, which then hangs on the gap and on the ratio of their times.

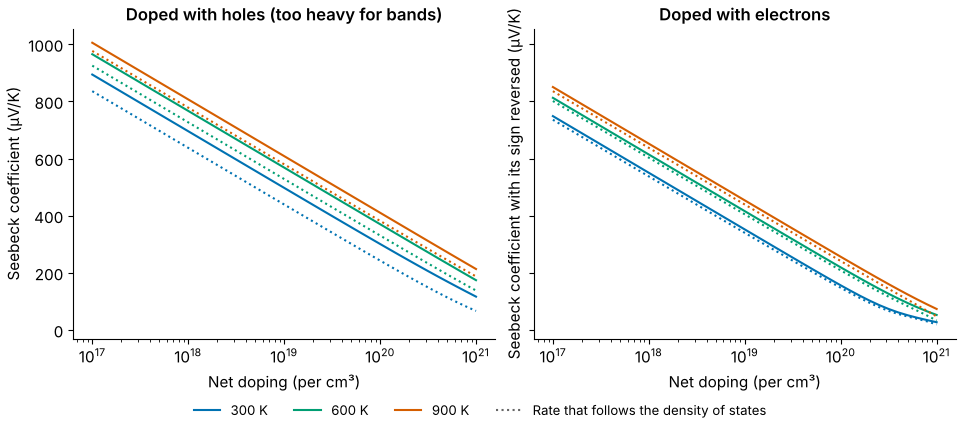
The Seebeck coefficient of MoXeO3 (S51) from its bands alone, for grains side by side. Solid lines give every carrier the same time between collisions, and dotted ones a rate of scattering in proportion to the density of states. Where the carriers are too heavy for bands, the values are only formal.

With holes, which are too heavy for band transport, so that these are formal values, BoltzTraP2's sums give the following, with S in μV/K:

| T (K) | Net doping per cm³ | Fermi level into the band (eV) | S xx | S yy | S zz | Mean S | Mean S in the second model | σ/τ (S/(m s)) |
| --- | --- | --- | --- | --- | --- | --- | --- | --- |
| 300 | 10¹⁷ | −0.221 | +890 | +922 | +922 | +894 | +836 | 2.93×10¹⁴ |
| 300 | 3×10¹⁷ | −0.193 | +796 | +827 | +828 | +799 | +741 | 8.80×10¹⁴ |
| 300 | 10¹⁸ | −0.162 | +692 | +723 | +724 | +696 | +637 | 2.93×10¹⁵ |
| 300 | 3×10¹⁸ | −0.133 | +597 | +629 | +629 | +601 | +543 | 8.79×10¹⁵ |
| 300 | 10¹⁹ | −0.102 | +494 | +525 | +525 | +497 | +439 | 2.92×10¹⁶ |
| 300 | 3×10¹⁹ | −0.074 | +400 | +431 | +430 | +403 | +345 | 8.69×10¹⁶ |
| 300 | 10²⁰ | −0.041 | +300 | +330 | +326 | +301 | +243 | 2.81×10¹⁷ |
| 300 | 3×10²⁰ | −0.010 | +216 | +240 | +228 | +210 | +153 | 7.79×10¹⁷ |
| 300 | 10²¹ | +0.030 | +151 | +142 | +122 | +116 | +66 | 2.06×10¹⁸ |
| 600 | 10¹⁷ | −0.502 | +1012 | +976 | +994 | +965 | +925 | 1.48×10¹⁴ |
| 600 | 3×10¹⁷ | −0.445 | +917 | +881 | +900 | +870 | +830 | 4.44×10¹⁴ |
| 600 | 10¹⁸ | −0.383 | +814 | +778 | +796 | +767 | +727 | 1.48×10¹⁵ |
| 600 | 3×10¹⁸ | −0.326 | +719 | +683 | +701 | +672 | +632 | 4.44×10¹⁵ |
| 600 | 10¹⁹ | −0.263 | +615 | +579 | +598 | +568 | +528 | 1.48×10¹⁶ |
| 600 | 3×10¹⁹ | −0.206 | +521 | +484 | +503 | +474 | +434 | 4.41×10¹⁶ |
| 600 | 10²⁰ | −0.143 | +418 | +381 | +400 | +370 | +330 | 1.45×10¹⁷ |
| 600 | 3×10²⁰ | −0.085 | +325 | +286 | +306 | +276 | +237 | 4.19×10¹⁷ |
| 600 | 10²¹ | −0.015 | +227 | +180 | +206 | +174 | +138 | 1.23×10¹⁸ |
| 900 | 10¹⁷ | −0.798 | +1051 | +1007 | +1045 | +1005 | +977 | 9.72×10¹³ |
| 900 | 3×10¹⁷ | −0.713 | +956 | +913 | +950 | +911 | +882 | 2.92×10¹⁴ |
| 900 | 10¹⁸ | −0.620 | +853 | +809 | +846 | +807 | +778 | 9.72×10¹⁴ |
| 900 | 3×10¹⁸ | −0.535 | +758 | +714 | +752 | +712 | +683 | 2.92×10¹⁵ |
| 900 | 10¹⁹ | −0.441 | +654 | +610 | +648 | +608 | +580 | 9.71×10¹⁵ |
| 900 | 3×10¹⁹ | −0.356 | +560 | +516 | +553 | +514 | +485 | 2.91×10¹⁶ |
| 900 | 10²⁰ | −0.262 | +456 | +412 | +450 | +410 | +382 | 9.60×10¹⁶ |
| 900 | 3×10²⁰ | −0.175 | +362 | +317 | +356 | +316 | +288 | 2.81×10¹⁷ |
| 900 | 10²¹ | −0.075 | +259 | +212 | +255 | +213 | +187 | 8.62×10¹⁷ |

With four different tenths of the k-points left out of the fit, the mean S at 300 K and 10¹⁹ holes per cm³ is +496.4, +496.8, +498.0 and +497.4.

With electrons, BoltzTraP2's sums give the following, with S in μV/K:

| T (K) | Net doping per cm³ | Fermi level into the band (eV) | S xx | S yy | S zz | Mean S | Mean S in the second model | σ/τ (S/(m s)) |
| --- | --- | --- | --- | --- | --- | --- | --- | --- |
| 300 | 10¹⁷ | −0.170 | −749 | −747 | −761 | −748 | −736 | 2.79×10¹⁵ |
| 300 | 3×10¹⁷ | −0.141 | −654 | −652 | −666 | −654 | −641 | 8.38×10¹⁵ |
| 300 | 10¹⁸ | −0.110 | −551 | −548 | −563 | −550 | −537 | 2.79×10¹⁶ |
| 300 | 3×10¹⁸ | −0.082 | −456 | −454 | −468 | −455 | −443 | 8.37×10¹⁶ |
| 300 | 10¹⁹ | −0.049 | −352 | −350 | −366 | −352 | −340 | 2.79×10¹⁷ |
| 300 | 3×10¹⁹ | −0.018 | −258 | −256 | −275 | −257 | −247 | 8.33×10¹⁷ |
| 300 | 10²⁰ | +0.025 | −157 | −154 | −173 | −156 | −148 | 2.73×10¹⁸ |
| 300 | 3×10²⁰ | +0.093 | −76 | −75 | −40 | −76 | −69 | 7.73×10¹⁸ |
| 300 | 10²¹ | +0.277 | −23 | −26 | −60 | −27 | −19 | 2.40×10¹⁹ |
| 600 | 10¹⁷ | −0.381 | −811 | −811 | −793 | −812 | −801 | 2.64×10¹⁵ |
| 600 | 3×10¹⁷ | −0.325 | −717 | −717 | −699 | −718 | −707 | 7.92×10¹⁵ |
| 600 | 10¹⁸ | −0.262 | −613 | −613 | −595 | −614 | −603 | 2.64×10¹⁶ |
| 600 | 3×10¹⁸ | −0.205 | −518 | −518 | −500 | −519 | −508 | 7.91×10¹⁶ |
| 600 | 10¹⁹ | −0.142 | −415 | −415 | −396 | −416 | −405 | 2.64×10¹⁷ |
| 600 | 3×10¹⁹ | −0.082 | −320 | −320 | −300 | −321 | −310 | 7.88×10¹⁷ |
| 600 | 10²⁰ | −0.009 | −218 | −218 | −191 | −219 | −208 | 2.60×10¹⁸ |
| 600 | 3×10²⁰ | +0.080 | −127 | −130 | −85 | −130 | −120 | 7.55×10¹⁸ |
| 600 | 10²¹ | +0.272 | −47 | −49 | −70 | −52 | −33 | 2.33×10¹⁹ |
| 900 | 10¹⁷ | −0.608 | −848 | −849 | −823 | −850 | −836 | 2.53×10¹⁵ |
| 900 | 3×10¹⁷ | −0.523 | −753 | −754 | −728 | −756 | −741 | 7.59×10¹⁵ |
| 900 | 10¹⁸ | −0.429 | −649 | −651 | −624 | −652 | −637 | 2.53×10¹⁶ |
| 900 | 3×10¹⁸ | −0.344 | −554 | −556 | −529 | −557 | −543 | 7.58×10¹⁶ |
| 900 | 10¹⁹ | −0.250 | −451 | −452 | −425 | −453 | −439 | 2.53×10¹⁷ |
| 900 | 3×10¹⁹ | −0.162 | −356 | −358 | −330 | −359 | −344 | 7.56×10¹⁷ |
| 900 | 10²⁰ | −0.058 | −253 | −255 | −226 | −256 | −241 | 2.50×10¹⁸ |
| 900 | 3×10²⁰ | +0.057 | −160 | −163 | −134 | −164 | −148 | 7.31×10¹⁸ |
| 900 | 10²¹ | +0.261 | −70 | −68 | −85 | −73 | −47 | 2.22×10¹⁹ |

With four different tenths of the k-points left out of the fit, the mean S at 300 K and 10¹⁹ electrons per cm³ is −352.6, −351.7, −354.3 and −351.5.

### Limits

The error bar on a Seebeck coefficient from the bands alone is its largest change when a tenth of the k-points is left out of the fit. That covers the sampling alone, and not the functional or the model. Along [0 −1 2] the electrons' mass is over 3, so their motion that way would be by hopping, and band transport's values along it aren't to be believed. Two of the holes' bands meet within 0.1 eV of the edge. The series rounds such a crossing, which can move the mass by more than its error bar. Two of the electrons' bands meet within 0.1 eV of the edge. The series rounds such a crossing, which can move the mass by more than its error bar. Spin–orbit coupling is left out of S51, though heavy elements make up much of a band edge in the run that relaxed the cell, so that side's mass is uncertain. No power factor is given for holes. The holes' conductivity mass is over 3 electron masses, so they would go only about an atomic spacing between collisions, and band transport doesn't describe them. No power factor is given for electrons. It would need the static permittivity and the elastic constants of this cell from DFT. The holes are so heavy that they may hop, and the Seebeck coefficient of a band then doesn't apply. The bands are taken as rigid, and as they are at 0 K. Whether the crystal can be doped so far, or survives these temperatures, isn't decided here.
